# Simulated properties of ZnSb12O19, polymorph S4

The nominal charges in ZnSb12O19 are Zn +2, Sb +3 and O -2. A structure search gave the polymorphs and their orderings their names. “The learned potential” is the interatomic potential of that search. Our DFT code, like VASP, is a plane-wave DFT code. These logs supplement a report on the compound, whose other calculations supply the inputs that aren't derived here.

S4, an ordered state, as relaxed in r²SCAN+rVV10 with no U, in fractional coordinates:
P1; a 9.775, b 9.910, c 12.779, α 67.7, β 71.5, γ 78.9
Zn 0.194 0.139 0.608
Zn 0.330 0.458 0.812
Sb 0.982 0.962 0.465
Sb 0.592 0.904 0.110
Sb 0.059 0.556 0.557
Sb 0.937 0.342 0.433
Sb 0.357 0.127 0.831
Sb 0.791 0.714 0.347
Sb 0.822 0.179 0.729
Sb 0.166 0.787 0.200
Sb 0.538 0.339 0.555
Sb 0.398 0.714 0.517
Sb 0.678 0.584 0.705
Sb 0.326 0.441 0.336
Sb 0.971 0.960 0.966
Sb 0.579 0.963 0.558
Sb 0.044 0.566 0.056
Sb 0.895 0.373 0.921
Sb 0.373 0.091 0.339
Sb 0.178 0.176 0.105
Sb 0.780 0.817 0.804
Sb 0.824 0.116 0.235
Sb 0.147 0.795 0.740
Sb 0.527 0.332 0.057
Sb 0.386 0.678 0.934
Sb 0.711 0.484 0.220
O 0.748 0.315 0.558
O 0.998 0.237 0.594
O 0.227 0.164 0.738
O 0.234 0.942 0.593
O 0.783 0.956 0.459
O 0.493 0.050 0.180
O 0.057 0.766 0.456
O 0.957 0.800 0.212
O 0.526 0.764 0.590
O 0.662 0.761 0.240
O 0.808 0.516 0.329
O 0.984 0.528 0.437
O 0.262 0.507 0.484
O 0.259 0.626 0.678
O 0.463 0.310 0.729
O 0.307 0.236 0.444
O 0.953 0.005 0.805
O 0.540 0.544 0.529
O 0.522 0.465 0.337
O 0.725 0.330 0.070
O 0.979 0.220 0.087
O 0.541 0.014 0.399
O 0.215 0.985 0.084
O 0.763 0.018 0.022
O 0.749 0.028 0.700
O 0.942 0.757 0.993
O 0.972 0.785 0.697
O 0.779 0.278 0.297
O 0.684 0.789 0.697
O 0.765 0.537 0.840
O 0.984 0.521 0.936
O 0.241 0.550 0.946
O 0.200 0.710 0.071
O 0.446 0.288 0.230
O 0.252 0.260 0.922
O 0.015 0.046 0.287
O 0.476 0.539 0.054
O 0.491 0.547 0.821
Zn has 4 or 5 O at 1.91–2.13 Å; Sb has 3 or 4 O at 1.90–2.35 Å (uncounted ones from 2.37).
By those neighbours, no two Zn share an anion; the Sb polyhedra share corners and edges with one another and form a three-dimensional network. All the bonds between cations and anions together form a three-dimensional network.

A calculation below may use another cell or other axes, or relax the structure again.

## Charges and bonding of ZnSb12O19 in polymorph S4

Values are for ordering S4 (P1) alone. It stands for 100% of this polymorph's weight at 300 K, which includes any orderings that have no DFT of their own.

Bader's analysis divides space at the surfaces across which the electron density has no gradient, so that each nucleus has a basin. The basins were found in the density of all electrons, rebuilt from the projector-augmented waves, with the weights of Yu and Trinkle in critic2. The smooth valence density was then added up in them, since a grid can't resolve the cusps at the nuclei.

The cell has 64 atoms, and these vectors in Å, which fix the axes x, y and z and all fractional coordinates: a₁ = (9.7748, -0.0039, -0.0156); a₂ = (1.9114, 9.7237, -0.0076); a₃ = (4.0835, 4.1549, 11.3739). The density is that of r²SCAN+rVV10 in VASP at 600 eV, on a 2×2×2 mesh of k-points, and is tabulated on a grid of 180×180×216 points.

```
       N       E                     dE             d eps       ncg     rms          rms(c)
DAV:   1    -0.933799521389E+03   -0.93380E+03   -0.14160E+01 10736   0.326E+01    0.408E+00
DAV:   2    -0.933711934021E+03    0.87587E-01   -0.20193E+00 11016   0.200E+01    0.175E+00
DAV:   3    -0.933741826661E+03   -0.29893E-01   -0.66182E-01 11648   0.671E+00    0.115E+00
DAV:   4    -0.933752929441E+03   -0.11103E-01   -0.13718E-01 11600   0.346E+00    0.113E+00
DAV:   5    -0.933759049834E+03   -0.61204E-02   -0.34154E-02 11648   0.131E+00    0.862E-01
DAV:   6    -0.933756065318E+03    0.29845E-02   -0.32715E-02 11648   0.200E+00    0.372E-01
DAV:   7    -0.933756707883E+03   -0.64257E-03   -0.90004E-03 11648   0.856E-01    0.179E-01
DAV:   8    -0.933756756565E+03   -0.48683E-04   -0.19010E-03 10880   0.313E-01    0.137E-01
DAV:   9    -0.933756669407E+03    0.87158E-04   -0.82718E-04  8144   0.238E-01    0.577E-02
DAV:  10    -0.933756620487E+03    0.48920E-04   -0.33570E-04  6680   0.153E-01    0.261E-02
DAV:  11    -0.933756574625E+03    0.45862E-04   -0.20679E-04  6800   0.123E-01    0.185E-02
DAV:  12    -0.933756576342E+03   -0.17173E-05   -0.57783E-05  5072   0.104E-01
   1 F= -.93375658E+03 E0= -.93375658E+03  d E =-.307872E-29
```

This is critic2's table, with the atoms in order of atomic number. Volumes are in bohr³, each of 0.14818 Å³. The last column has the valence electrons in each basin, and the columns cp, ncp and mult, which label the sites, aren't used. Nor are Pop and Lap, the sums of the whole density and its Laplacian, which the cusps spoil.

```
* Integrated atomic properties
# Integrable properties 1 to 4
# Id   cp   ncp   Name  Z   mult     Volume            Pop             Lap          electrons
  1    1    1      O    8   --   9.22568813E+01  9.27842679E+00 -3.64127245E+00  7.28723083E+00
  2    2    2      O    8   --   9.44212663E+01  9.28622196E+00 -1.08848064E+00  7.29515724E+00
  3    3    3      O    8   --   1.25171296E+02  9.26080034E+00  2.82682017E+00  7.26869660E+00
  4    4    4      O    8   --   1.00317597E+02  9.29020078E+00  4.76019136E+00  7.28573200E+00
  5    5    5      O    8   --   9.47664346E+01  9.34824916E+00 -4.34286767E+00  7.27983041E+00
  6    6    6      O    8   --   1.07030807E+02  9.32529073E+00 -1.42718466E+00  7.30810964E+00
  7    7    7      O    8   --   1.05187414E+02  9.27128342E+00 -2.46154378E+00  7.28197898E+00
  8    8    8      O    8   --   9.72342052E+01  9.28509322E+00  4.74208631E-01  7.27857692E+00
  9    9    9      O    8   --   8.79436913E+01  9.27260109E+00 -1.83804202E+00  7.28604392E+00
  10   10   10     O    8   --   1.06780012E+02  9.35019381E+00 -2.42824128E+00  7.30081929E+00
  11   11   11     O    8   --   8.52437551E+01  9.31213525E+00 -1.03446216E+00  7.30489736E+00
  12   12   12     O    8   --   9.51249260E+01  9.29879179E+00 -4.84576145E+00  7.30349138E+00
  13   13   13     O    8   --   1.03912871E+02  9.28155064E+00 -2.41077524E-01  7.28448064E+00
  14   14   14     O    8   --   9.88163910E+01  9.27393852E+00  1.14606796E+00  7.28221186E+00
  15   15   15     O    8   --   1.01464278E+02  9.26936095E+00  1.57281548E+00  7.28236610E+00
  16   16   16     O    8   --   9.46355964E+01  9.28086626E+00 -3.08819742E-01  7.28271862E+00
  17   17   17     O    8   --   8.93062366E+01  9.29971144E+00  1.24465516E+00  7.30324231E+00
  18   18   18     O    8   --   9.10452677E+01  9.26540951E+00  4.24993797E+00  7.26782390E+00
  19   19   19     O    8   --   9.98231670E+01  9.27254873E+00 -1.26717998E+00  7.27109897E+00
  20   20   20     O    8   --   9.14118724E+01  9.26829046E+00 -9.36207132E+00  7.27606507E+00
  21   21   21     O    8   --   8.90384132E+01  9.28249133E+00  4.00595881E-01  7.29262250E+00
  22   22   22     O    8   --   9.84285088E+01  9.26949799E+00  3.64406295E+00  7.28285223E+00
  23   23   23     O    8   --   1.04142313E+02  9.28205464E+00 -4.26493576E-01  7.28409579E+00
  24   24   24     O    8   --   1.08915575E+02  9.30099864E+00  2.97741977E-01  7.28771450E+00
  25   25   25     O    8   --   1.04538801E+02  9.29506566E+00 -5.20388694E-01  7.27606930E+00
  26   26   26     O    8   --   9.55592244E+01  9.25533151E+00 -2.50316104E+00  7.27127208E+00
  27   27   27     O    8   --   9.53049778E+01  9.25350229E+00  1.90624034E-01  7.25842403E+00
  28   28   28     O    8   --   1.03482347E+02  9.27777408E+00 -6.97327773E-01  7.27665918E+00
  29   29   29     O    8   --   8.81400164E+01  9.30283019E+00 -3.53418537E+00  7.29556238E+00
  30   30   30     O    8   --   9.98679674E+01  9.29878144E+00 -3.09955907E+00  7.31566754E+00
  31   31   31     O    8   --   1.01372498E+02  9.31309748E+00  6.69449859E+00  7.28545173E+00
  32   32   32     O    8   --   8.62337059E+01  9.26724055E+00 -4.63254527E-01  7.27720427E+00
  33   33   33     O    8   --   9.82267671E+01  9.34304151E+00  4.49678488E+00  7.30885807E+00
  34   34   34     O    8   --   9.25168667E+01  9.27377362E+00  1.40500682E+00  7.28444890E+00
  35   35   35     O    8   --   9.91779242E+01  9.28866599E+00 -3.00253098E+00  7.27660989E+00
  36   36   36     O    8   --   9.53513346E+01  9.32663208E+00  2.27991583E-01  7.30770144E+00
  37   37   37     O    8   --   1.12116558E+02  9.26000200E+00 -4.00713748E+00  7.26744675E+00
  38   38   38     O    8   --   8.93079327E+01  9.26632669E+00  2.09067439E-02  7.28128875E+00
  39   39   39     Zn   30  --   7.25124618E+01  3.01984803E+01 -7.74986692E+00  1.06651055E+01
  40   40   40     Zn   30  --   7.21071116E+01  2.75095356E+01 -3.51239607E-01  1.06319546E+01
  41   41   41     Sb   51  --   1.36037511E+02  4.79427029E+01  4.94317876E+00  1.30721537E+01
  42   42   42     Sb   51  --   1.81133577E+02  4.74996671E+01 -3.84345438E+00  1.31316676E+01
  43   43   43     Sb   51  --   1.48052357E+02  4.77386144E+01  2.05201601E+00  1.30933287E+01
  44   44   44     Sb   51  --   1.42004916E+02  4.74066570E+01  2.41680517E+00  1.30507277E+01
  45   45   45     Sb   51  --   1.69494018E+02  4.75547106E+01  2.49533338E-02  1.31657102E+01
  46   46   46     Sb   51  --   1.27591897E+02  4.74556498E+01  1.48884237E+00  1.30149961E+01
  47   47   47     Sb   51  --   1.52027377E+02  4.75449728E+01 -5.76639117E-02  1.31066469E+01
  48   48   48     Sb   51  --   1.51925151E+02  5.07837337E+01 -3.35330409E+00  1.30973988E+01
  49   49   49     Sb   51  --   1.31006883E+02  4.85397705E+01 -4.58545710E-01  1.30427127E+01
  50   50   50     Sb   51  --   1.40974174E+02  4.74185065E+01 -9.92822579E-01  1.30655470E+01
  51   51   51     Sb   51  --   1.36511199E+02  4.88234449E+01  5.48368698E+00  1.30762097E+01
  52   52   52     Sb   51  --   1.39186507E+02  4.74652113E+01  1.07038650E+00  1.30721289E+01
  53   53   53     Sb   51  --   1.35406720E+02  4.74702919E+01 -6.08247152E-01  1.30707716E+01
  54   54   54     Sb   51  --   1.38835875E+02  4.77002478E+01 -2.39089329E+00  1.30339495E+01
  55   55   55     Sb   51  --   1.39983796E+02  6.46298003E+01 -6.33314421E+00  1.30885232E+01
  56   56   56     Sb   51  --   1.48110131E+02  5.24887467E+01 -4.29017009E-01  1.30678785E+01
  57   57   57     Sb   51  --   1.38809222E+02  4.75028705E+01 -5.94176768E-02  1.30653344E+01
  58   58   58     Sb   51  --   1.44574359E+02  4.75939156E+01  4.02620333E+00  1.30924105E+01
  59   59   59     Sb   51  --   1.44168959E+02  4.77497917E+01  2.35526280E+00  1.30665786E+01
  60   60   60     Sb   51  --   1.24466720E+02  4.77445540E+01  9.34627400E-01  1.30229584E+01
  61   61   61     Sb   51  --   1.28438021E+02  4.76470485E+01  7.47436192E-01  1.31097128E+01
  62   62   62     Sb   51  --   1.46896761E+02  5.34076494E+01  1.76049596E+01  1.30842385E+01
  63   63   63     Sb   51  --   1.51851677E+02  4.76237878E+01 -2.99664962E-01  1.30960107E+01
  64   64   64     Sb   51  --   1.35565394E+02  4.75908000E+01  2.66705603E+00  1.30548265E+01
------------------------------------------------------------------------------------------------
  Sum                            7.30128847E+03  1.58597923E+03 -2.43347564E-11  6.12000003E+02
```

critic2 took 31.1 s, reading the grids included, with 16 threads (AMD EPYC).

The basins hold 612.000 of the cell's 612 valence electrons, and fill 1081.94 of its 1081.94 Å³. An atom's charge is the valence count that the calculation gives it, less the electrons N in its basin. Its radius is that of a sphere of the basin's volume.

| Site | Atoms | Fractional position | Valence | N | Charge (e) | Volume (Å³) | Radius (Å) |
| --- | --- | --- | --- | --- | --- | --- | --- |
| Zn1 | 1 | 0.194 0.139 0.608 | 12 | 10.665 | +1.335 | 10.75 | 1.37 |
| Zn2 | 1 | 0.330 0.458 0.812 | 12 | 10.632 | +1.368 | 10.69 | 1.37 |
| Sb1 | 1 | 0.982 0.962 0.465 | 15 | 13.072 | +1.928 | 20.16 | 1.69 |
| Sb2 | 1 | 0.592 0.904 0.110 | 15 | 13.132 | +1.868 | 26.84 | 1.86 |
| Sb3 | 1 | 0.059 0.556 0.557 | 15 | 13.093 | +1.907 | 21.94 | 1.74 |
| Sb4 | 1 | 0.937 0.342 0.433 | 15 | 13.051 | +1.949 | 21.04 | 1.71 |
| Sb5 | 1 | 0.357 0.127 0.831 | 15 | 13.166 | +1.834 | 25.12 | 1.82 |
| Sb6 | 1 | 0.791 0.714 0.347 | 15 | 13.015 | +1.985 | 18.91 | 1.65 |
| Sb7 | 1 | 0.822 0.179 0.729 | 15 | 13.107 | +1.893 | 22.53 | 1.75 |
| Sb8 | 1 | 0.166 0.787 0.200 | 15 | 13.097 | +1.903 | 22.51 | 1.75 |
| Sb9 | 1 | 0.538 0.339 0.555 | 15 | 13.043 | +1.957 | 19.41 | 1.67 |
| Sb10 | 1 | 0.398 0.714 0.517 | 15 | 13.066 | +1.934 | 20.89 | 1.71 |
| Sb11 | 1 | 0.678 0.584 0.705 | 15 | 13.076 | +1.924 | 20.23 | 1.69 |
| Sb12 | 1 | 0.326 0.441 0.336 | 15 | 13.072 | +1.928 | 20.63 | 1.70 |
| Sb13 | 1 | 0.971 0.960 0.966 | 15 | 13.071 | +1.929 | 20.07 | 1.69 |
| Sb14 | 1 | 0.579 0.963 0.558 | 15 | 13.034 | +1.966 | 20.57 | 1.70 |
| Sb15 | 1 | 0.044 0.566 0.056 | 15 | 13.088 | +1.912 | 20.74 | 1.70 |
| Sb16 | 1 | 0.895 0.373 0.921 | 15 | 13.068 | +1.932 | 21.95 | 1.74 |
| Sb17 | 1 | 0.373 0.091 0.339 | 15 | 13.065 | +1.935 | 20.57 | 1.70 |
| Sb18 | 1 | 0.178 0.176 0.105 | 15 | 13.092 | +1.908 | 21.42 | 1.72 |
| Sb19 | 1 | 0.780 0.817 0.804 | 15 | 13.067 | +1.933 | 21.36 | 1.72 |
| Sb20 | 1 | 0.824 0.116 0.235 | 15 | 13.023 | +1.977 | 18.44 | 1.64 |
| Sb21 | 1 | 0.147 0.795 0.740 | 15 | 13.110 | +1.890 | 19.03 | 1.66 |
| Sb22 | 1 | 0.527 0.332 0.057 | 15 | 13.084 | +1.916 | 21.77 | 1.73 |
| Sb23 | 1 | 0.386 0.678 0.934 | 15 | 13.096 | +1.904 | 22.50 | 1.75 |
| Sb24 | 1 | 0.711 0.484 0.220 | 15 | 13.055 | +1.945 | 20.09 | 1.69 |
| O1 | 1 | 0.748 0.315 0.558 | 6 | 7.287 | -1.287 | 13.67 | 1.48 |
| O2 | 1 | 0.998 0.237 0.594 | 6 | 7.295 | -1.295 | 13.99 | 1.49 |
| O3 | 1 | 0.227 0.164 0.738 | 6 | 7.269 | -1.269 | 18.55 | 1.64 |
| O4 | 1 | 0.234 0.942 0.593 | 6 | 7.286 | -1.286 | 14.87 | 1.53 |
| O5 | 1 | 0.783 0.956 0.459 | 6 | 7.280 | -1.280 | 14.04 | 1.50 |
| O6 | 1 | 0.493 0.050 0.180 | 6 | 7.308 | -1.308 | 15.86 | 1.56 |
| O7 | 1 | 0.057 0.766 0.456 | 6 | 7.282 | -1.282 | 15.59 | 1.55 |
| O8 | 1 | 0.957 0.800 0.212 | 6 | 7.279 | -1.279 | 14.41 | 1.51 |
| O9 | 1 | 0.526 0.764 0.590 | 6 | 7.286 | -1.286 | 13.03 | 1.46 |
| O10 | 1 | 0.662 0.761 0.240 | 6 | 7.301 | -1.301 | 15.82 | 1.56 |
| O11 | 1 | 0.808 0.516 0.329 | 6 | 7.305 | -1.305 | 12.63 | 1.44 |
| O12 | 1 | 0.984 0.528 0.437 | 6 | 7.303 | -1.303 | 14.10 | 1.50 |
| O13 | 1 | 0.262 0.507 0.484 | 6 | 7.285 | -1.285 | 15.40 | 1.54 |
| O14 | 1 | 0.259 0.626 0.678 | 6 | 7.282 | -1.282 | 14.64 | 1.52 |
| O15 | 1 | 0.463 0.310 0.729 | 6 | 7.282 | -1.282 | 15.04 | 1.53 |
| O16 | 1 | 0.307 0.236 0.444 | 6 | 7.283 | -1.283 | 14.02 | 1.50 |
| O17 | 1 | 0.953 0.005 0.804 | 6 | 7.303 | -1.303 | 13.23 | 1.47 |
| O18 | 1 | 0.540 0.544 0.529 | 6 | 7.268 | -1.268 | 13.49 | 1.48 |
| O19 | 1 | 0.522 0.465 0.337 | 6 | 7.271 | -1.271 | 14.79 | 1.52 |
| O20 | 1 | 0.725 0.330 0.070 | 6 | 7.276 | -1.276 | 13.55 | 1.48 |
| O21 | 1 | 0.979 0.220 0.087 | 6 | 7.293 | -1.293 | 13.19 | 1.47 |
| O22 | 1 | 0.541 0.014 0.399 | 6 | 7.283 | -1.283 | 14.59 | 1.52 |
| O23 | 1 | 0.215 0.985 0.084 | 6 | 7.284 | -1.284 | 15.43 | 1.54 |
| O24 | 1 | 0.763 0.018 0.022 | 6 | 7.288 | -1.288 | 16.14 | 1.57 |
| O25 | 1 | 0.749 0.028 0.700 | 6 | 7.276 | -1.276 | 15.49 | 1.55 |
| O26 | 1 | 0.942 0.757 0.993 | 6 | 7.271 | -1.271 | 14.16 | 1.50 |
| O27 | 1 | 0.972 0.785 0.697 | 6 | 7.258 | -1.258 | 14.12 | 1.50 |
| O28 | 1 | 0.779 0.278 0.297 | 6 | 7.277 | -1.277 | 15.33 | 1.54 |
| O29 | 1 | 0.684 0.789 0.697 | 6 | 7.296 | -1.296 | 13.06 | 1.46 |
| O30 | 1 | 0.765 0.537 0.840 | 6 | 7.316 | -1.316 | 14.80 | 1.52 |
| O31 | 1 | 0.984 0.521 0.936 | 6 | 7.285 | -1.285 | 15.02 | 1.53 |
| O32 | 1 | 0.241 0.550 0.946 | 6 | 7.277 | -1.277 | 12.78 | 1.45 |
| O33 | 1 | 0.200 0.710 0.071 | 6 | 7.309 | -1.309 | 14.56 | 1.51 |
| O34 | 1 | 0.446 0.288 0.230 | 6 | 7.284 | -1.284 | 13.71 | 1.48 |
| O35 | 1 | 0.252 0.260 0.922 | 6 | 7.277 | -1.277 | 14.70 | 1.52 |
| O36 | 1 | 0.015 0.046 0.287 | 6 | 7.308 | -1.308 | 14.13 | 1.50 |
| O37 | 1 | 0.476 0.539 0.054 | 6 | 7.267 | -1.267 | 16.61 | 1.58 |
| O38 | 1 | 0.491 0.547 0.821 | 6 | 7.281 | -1.281 | 13.23 | 1.47 |

For an error bar the charges were found again in r²SCAN with lighter settings: 500 eV, a 1×1×1 mesh, a grid of 144×144×180 points and no rVV10.

```
* Integrated atomic properties
# Integrable properties 1 to 4
# Id   cp   ncp   Name  Z   mult     Volume            Pop             Lap          electrons
  1    1    1      O    8   --   9.21481811E+01  9.25112410E+00  7.94949608E-02  7.28417055E+00
  2    2    2      O    8   --   9.45556141E+01  9.31328840E+00 -1.55287344E+00  7.29732558E+00
  3    3    3      O    8   --   1.25156069E+02  9.24700482E+00  1.84191496E+00  7.27020948E+00
  4    4    4      O    8   --   1.00324089E+02  9.25558236E+00  2.78727473E+00  7.28682264E+00
  5    5    5      O    8   --   9.48143154E+01  9.24933987E+00 -2.29777046E+00  7.28369235E+00
  6    6    6      O    8   --   1.06826228E+02  9.29566077E+00  1.04117013E+00  7.30767100E+00
  7    7    7      O    8   --   1.05302800E+02  9.27795594E+00  1.79211447E+00  7.28957306E+00
  8    8    8      O    8   --   9.71717290E+01  9.32917826E+00 -3.03721994E+00  7.27585052E+00
  9    9    9      O    8   --   8.79436193E+01  9.35989850E+00  2.44837965E-01  7.29154348E+00
  10   10   10     O    8   --   1.06944712E+02  9.26733747E+00 -2.27169952E+00  7.30068748E+00
  11   11   11     O    8   --   8.53349032E+01  9.27965169E+00 -3.92149707E+00  7.30583941E+00
  12   12   12     O    8   --   9.52133381E+01  9.29390230E+00 -1.92346629E+00  7.30781187E+00
  13   13   13     O    8   --   1.03788710E+02  9.33650871E+00  3.25479331E-01  7.28505897E+00
  14   14   14     O    8   --   9.87466666E+01  9.29589642E+00  2.95520087E-01  7.28406970E+00
  15   15   15     O    8   --   1.01634961E+02  9.25736595E+00 -2.03490728E+00  7.28549356E+00
  16   16   16     O    8   --   9.48034287E+01  9.39104838E+00 -1.85914424E+00  7.28516037E+00
  17   17   17     O    8   --   8.93097024E+01  9.32346495E+00 -4.40911526E+00  7.30425113E+00
  18   18   18     O    8   --   9.09880106E+01  9.25748664E+00  2.93627037E+00  7.27326974E+00
  19   19   19     O    8   --   9.94745835E+01  9.28766296E+00 -2.91598365E+00  7.26982740E+00
  20   20   20     O    8   --   9.13074902E+01  9.23390923E+00 -2.51903461E+01  7.27654997E+00
  21   21   21     O    8   --   8.91052548E+01  9.27794696E+00  7.36295533E-02  7.29547926E+00
  22   22   22     O    8   --   9.84379849E+01  9.38778282E+00  1.37886288E-01  7.28623132E+00
  23   23   23     O    8   --   1.03902250E+02  9.39121673E+00  5.57208412E-01  7.28330704E+00
  24   24   24     O    8   --   1.08987504E+02  9.28336448E+00  2.65803504E+00  7.28872423E+00
  25   25   25     O    8   --   1.04553329E+02  9.41940903E+00  1.44545654E+00  7.27994465E+00
  26   26   26     O    8   --   9.56590567E+01  9.26923446E+00 -3.56946904E+00  7.27384859E+00
  27   27   27     O    8   --   9.52648020E+01  9.25326007E+00 -7.08294471E-01  7.25831605E+00
  28   28   28     O    8   --   1.03589328E+02  9.27284339E+00 -3.88193753E-01  7.27972619E+00
  29   29   29     O    8   --   8.82059526E+01  9.25296810E+00 -5.65940071E+00  7.29767028E+00
  30   30   30     O    8   --   9.98646181E+01  9.30884821E+00  6.35126434E-01  7.31696439E+00
  31   31   31     O    8   --   1.01394622E+02  9.26458869E+00 -1.17693138E+00  7.28918693E+00
  32   32   32     O    8   --   8.62239715E+01  9.26906412E+00 -6.28450344E-02  7.27899504E+00
  33   33   33     O    8   --   9.82310405E+01  9.31112593E+00 -4.50252937E+00  7.31043448E+00
  34   34   34     O    8   --   9.24783645E+01  9.25353857E+00 -3.12069649E+00  7.28557696E+00
  35   35   35     O    8   --   9.91321760E+01  9.26126007E+00  2.35332153E+00  7.27810517E+00
  36   36   36     O    8   --   9.55490111E+01  9.28107766E+00 -6.86762658E-01  7.30719519E+00
  37   37   37     O    8   --   1.12024380E+02  9.22892879E+00 -7.27879074E+00  7.26889603E+00
  38   38   38     O    8   --   8.93214399E+01  9.25473495E+00 -1.67550649E-01  7.28274504E+00
  39   39   39     Zn   30  --   7.25674359E+01  2.84788241E+01 -5.39334858E+00  1.06655947E+01
  40   40   40     Zn   30  --   7.21976013E+01  2.80306764E+01  1.03316028E+00  1.06292554E+01
  41   41   41     Sb   51  --   1.35552140E+02  4.70070707E+01  2.85998227E+00  1.30632141E+01
  42   42   42     Sb   51  --   1.81214839E+02  4.88483685E+01 -9.88708751E+00  1.31308503E+01
  43   43   43     Sb   51  --   1.47981340E+02  4.73895393E+01  1.61911089E+00  1.30871183E+01
  44   44   44     Sb   51  --   1.41946930E+02  4.92076350E+01  1.69468246E-02  1.30470893E+01
  45   45   45     Sb   51  --   1.69487239E+02  4.72860922E+01  1.26254946E+00  1.31655682E+01
  46   46   46     Sb   51  --   1.27567301E+02  4.75584535E+01  5.53798511E+00  1.30133020E+01
  47   47   47     Sb   51  --   1.52193088E+02  4.79011496E+01 -1.22272366E+00  1.31069199E+01
  48   48   48     Sb   51  --   1.51881370E+02  4.82361355E+01  1.05124594E+01  1.30932557E+01
  49   49   49     Sb   51  --   1.30856648E+02  4.77148562E+01 -8.18211319E-02  1.30354404E+01
  50   50   50     Sb   51  --   1.40827051E+02  4.84720927E+01 -5.16110939E+00  1.30614861E+01
  51   51   51     Sb   51  --   1.36425001E+02  4.76427781E+01  6.58548568E+00  1.30720982E+01
  52   52   52     Sb   51  --   1.39199809E+02  4.73301049E+01  4.39513941E+00  1.30700683E+01
  53   53   53     Sb   51  --   1.35287233E+02  5.01567285E+01  9.48400684E+00  1.30667085E+01
  54   54   54     Sb   51  --   1.38733009E+02  4.70541729E+01  1.72428772E+00  1.30286273E+01
  55   55   55     Sb   51  --   1.39920635E+02  4.72605614E+01  1.84813720E+00  1.30862244E+01
  56   56   56     Sb   51  --   1.48213068E+02  4.78366349E+01 -4.09078326E+00  1.30687616E+01
  57   57   57     Sb   51  --   1.39200327E+02  5.07063628E+01  2.19841187E+00  1.30672984E+01
  58   58   58     Sb   51  --   1.44532584E+02  4.73578213E+01  1.74740200E+00  1.30878808E+01
  59   59   59     Sb   51  --   1.44367756E+02  4.72513496E+01 -2.29634208E+00  1.30661557E+01
  60   60   60     Sb   51  --   1.24475706E+02  4.72178591E+01 -2.27764050E+00  1.30230337E+01
  61   61   61     Sb   51  --   1.28603154E+02  4.74428461E+01  6.99475632E-01  1.31089010E+01
  62   62   62     Sb   51  --   1.46966156E+02  5.89683764E+01  3.51305620E+01  1.30824351E+01
  63   63   63     Sb   51  --   1.51671333E+02  4.73852536E+01  1.51262369E+00  1.30925708E+01
  64   64   64     Sb   51  --   1.35705480E+02  4.70684428E+01  1.77387649E+00  1.30539160E+01
------------------------------------------------------------------------------------------------
  Sum                            7.30128847E+03  1.56985465E+03  2.15172324E-11  6.11999999E+02
```

critic2 took 16.9 s, reading the grids included, with 16 threads (AMD EPYC).

Then they were found with those settings in the hybrid HSE06.

```
       N       E                     dE             d eps       ncg     rms          rms(c)
DAV:   1    -0.468446161422E+03   -0.46845E+03   -0.13049E+01  1344   0.340E+01    0.124E+00
DAV:   2    -0.468647492749E+03   -0.20133E+00   -0.14928E+00  1392   0.832E+00    0.150E+00
DAV:   3    -0.468653408036E+03   -0.59153E-02   -0.10921E-01  1280   0.261E+00    0.127E+00
DAV:   4    -0.468653628666E+03   -0.22063E-03   -0.29219E-02  1072   0.140E+00    0.953E-01
DAV:   5    -0.468653569728E+03    0.58938E-04   -0.49146E-03   608   0.620E-01    0.722E-01
DAV:   6    -0.468653531272E+03    0.38456E-04   -0.27503E-03   528   0.583E-01    0.537E-01
DAV:   7    -0.468653539046E+03   -0.77740E-05   -0.19282E-03   496   0.617E-01    0.407E-01
DAV:   8    -0.468653647465E+03   -0.10842E-03   -0.19457E-03   496   0.582E-01    0.299E-01
DAV:   9    -0.468653793529E+03   -0.14606E-03   -0.17944E-03   448   0.654E-01    0.227E-01
DAV:  10    -0.468653963231E+03   -0.16970E-03   -0.16984E-03   448   0.542E-01    0.163E-01
DAV:  11    -0.468654130313E+03   -0.16708E-03   -0.15357E-03   448   0.623E-01    0.124E-01
DAV:  12    -0.468654289531E+03   -0.15922E-03   -0.13984E-03   448   0.494E-01    0.869E-02
DAV:  13    -0.468654435470E+03   -0.14594E-03   -0.12539E-03   448   0.551E-01    0.680E-02
DAV:  14    -0.468654561702E+03   -0.12623E-03   -0.10883E-03   448   0.460E-01
   1 F= -.46865456E+03 E0= -.46865456E+03  d E =-.351740E-13
```

```
* Integrated atomic properties
# Integrable properties 1 to 4
# Id   cp   ncp   Name  Z   mult     Volume            Pop             Lap          electrons
  1    1    1      O    8   --   9.25308254E+01  9.26753830E+00 -4.63849555E-02  7.30011409E+00
  2    2    2      O    8   --   9.50587169E+01  9.32908026E+00 -9.23696755E-01  7.31273936E+00
  3    3    3      O    8   --   1.26090290E+02  9.26641198E+00  1.91831009E+00  7.28944250E+00
  4    4    4      O    8   --   1.01051919E+02  9.27508569E+00  2.40468454E+00  7.30579436E+00
  5    5    5      O    8   --   9.53149351E+01  9.26726638E+00 -2.62827201E+00  7.30116249E+00
  6    6    6      O    8   --   1.07509482E+02  9.31626704E+00  8.74935889E-01  7.32790475E+00
  7    7    7      O    8   --   1.05810737E+02  9.29516782E+00  1.97810507E+00  7.30646335E+00
  8    8    8      O    8   --   9.77373932E+01  9.34692584E+00 -3.14940872E+00  7.29328021E+00
  9    9    9      O    8   --   8.83018052E+01  9.37525783E+00  2.48269221E-01  7.30639709E+00
  10   10   10     O    8   --   1.07523528E+02  9.28393258E+00 -2.71512329E+00  7.31695316E+00
  11   11   11     O    8   --   8.56603748E+01  9.29509996E+00 -3.97837805E+00  7.32077603E+00
  12   12   12     O    8   --   9.57196651E+01  9.31202783E+00 -2.10900115E+00  7.32549359E+00
  13   13   13     O    8   --   1.04441351E+02  9.35575360E+00  3.46680664E-01  7.30389076E+00
  14   14   14     O    8   --   9.94255903E+01  9.31229062E+00  4.20968212E-01  7.30016018E+00
  15   15   15     O    8   --   1.02304015E+02  9.27489998E+00 -2.05695565E+00  7.30277995E+00
  16   16   16     O    8   --   9.52905673E+01  9.40747518E+00 -2.03636281E+00  7.30115024E+00
  17   17   17     O    8   --   8.99049342E+01  9.34350069E+00 -4.15301665E+00  7.32381338E+00
  18   18   18     O    8   --   9.13856348E+01  9.27172406E+00  2.96621841E+00  7.28697208E+00
  19   19   19     O    8   --   9.99519234E+01  9.30388380E+00 -2.97321489E+00  7.28572587E+00
  20   20   20     O    8   --   9.18669675E+01  9.25352797E+00 -2.49709788E+01  7.29571104E+00
  21   21   21     O    8   --   8.94542146E+01  9.29351660E+00  1.50272399E-01  7.31056229E+00
  22   22   22     O    8   --   9.89112336E+01  9.40485568E+00  2.13842129E-01  7.30275948E+00
  23   23   23     O    8   --   1.04430843E+02  9.40848620E+00  6.09498686E-01  7.30040095E+00
  24   24   24     O    8   --   1.09551791E+02  9.29909220E+00  2.55023368E+00  7.30429264E+00
  25   25   25     O    8   --   1.05113795E+02  9.43660976E+00  1.41480718E+00  7.29680649E+00
  26   26   26     O    8   --   9.61214543E+01  9.28634666E+00 -3.46860488E+00  7.29046890E+00
  27   27   27     O    8   --   9.57430953E+01  9.27023378E+00 -8.95025362E-01  7.27491296E+00
  28   28   28     O    8   --   1.04018961E+02  9.28765369E+00 -5.31995815E-01  7.29416047E+00
  29   29   29     O    8   --   8.85308420E+01  9.26769275E+00 -5.53776660E+00  7.31195145E+00
  30   30   30     O    8   --   1.00383420E+02  9.32771237E+00  8.29227456E-01  7.33530913E+00
  31   31   31     O    8   --   1.01846624E+02  9.27964179E+00 -1.21113893E+00  7.30375413E+00
  32   32   32     O    8   --   8.66639489E+01  9.28478015E+00 -7.19013661E-02  7.29423510E+00
  33   33   33     O    8   --   9.87811596E+01  9.33147163E+00 -4.55014649E+00  7.33038108E+00
  34   34   34     O    8   --   9.28538793E+01  9.26875534E+00 -3.16897963E+00  7.30033945E+00
  35   35   35     O    8   --   9.96724453E+01  9.27749211E+00  2.00146328E+00  7.29406096E+00
  36   36   36     O    8   --   9.60231526E+01  9.30034037E+00 -7.05209504E-01  7.32599108E+00
  37   37   37     O    8   --   1.12522611E+02  9.24354211E+00 -7.32002388E+00  7.28330297E+00
  38   38   38     O    8   --   8.98064793E+01  9.27078155E+00 -1.68039867E-01  7.29833463E+00
  39   39   39     Zn   30  --   7.14547350E+01  2.84675956E+01 -5.48516639E+00  1.06545203E+01
  40   40   40     Zn   30  --   7.09932227E+01  2.80154480E+01  7.53808486E-01  1.06143923E+01
  41   41   41     Sb   51  --   1.34668212E+02  4.69777470E+01  2.83314337E+00  1.30344592E+01
  42   42   42     Sb   51  --   1.80518655E+02  4.88272021E+01 -9.79314607E+00  1.31107033E+01
  43   43   43     Sb   51  --   1.47289849E+02  4.73627804E+01  1.02654398E+00  1.30611231E+01
  44   44   44     Sb   51  --   1.41373743E+02  4.91834269E+01  9.49615795E-02  1.30233489E+01
  45   45   45     Sb   51  --   1.68492383E+02  4.72583102E+01  1.12073152E+00  1.31387064E+01
  46   46   46     Sb   51  --   1.26751683E+02  4.75295023E+01  5.89270082E+00  1.29848898E+01
  47   47   47     Sb   51  --   1.51540127E+02  4.78778787E+01 -1.21740920E+00  1.30842470E+01
  48   48   48     Sb   51  --   1.51114775E+02  4.82090845E+01  1.06691189E+01  1.30670124E+01
  49   49   49     Sb   51  --   1.29997864E+02  4.76855190E+01 -1.31339452E-01  1.30065744E+01
  50   50   50     Sb   51  --   1.40139873E+02  4.84446981E+01 -5.39303666E+00  1.30344940E+01
  51   51   51     Sb   51  --   1.35769364E+02  4.76194867E+01  6.68266122E+00  1.30492531E+01
  52   52   52     Sb   51  --   1.38500200E+02  4.73065189E+01  4.25823096E+00  1.30470306E+01
  53   53   53     Sb   51  --   1.34488530E+02  5.01300404E+01  9.04832626E+00  1.30404310E+01
  54   54   54     Sb   51  --   1.38185794E+02  4.70312652E+01  2.28520310E+00  1.30063381E+01
  55   55   55     Sb   51  --   1.39438082E+02  4.72364896E+01  1.97263605E+00  1.30627941E+01
  56   56   56     Sb   51  --   1.47580880E+02  4.78143961E+01 -3.89424861E+00  1.30470507E+01
  57   57   57     Sb   51  --   1.38577173E+02  5.06854303E+01  2.45849339E+00  1.30466454E+01
  58   58   58     Sb   51  --   1.43911312E+02  4.73339522E+01  1.60131460E+00  1.30646478E+01
  59   59   59     Sb   51  --   1.43557321E+02  4.72235956E+01 -2.51160237E+00  1.30390831E+01
  60   60   60     Sb   51  --   1.23684906E+02  4.71866487E+01 -1.97448888E+00  1.29923797E+01
  61   61   61     Sb   51  --   1.27838979E+02  4.74141901E+01  9.43841543E-01  1.30807145E+01
  62   62   62     Sb   51  --   1.46208036E+02  5.89401423E+01  3.59934514E+01  1.30549635E+01
  63   63   63     Sb   51  --   1.51046809E+02  4.73619907E+01  1.32134190E+00  1.30699828E+01
  64   64   64     Sb   51  --   1.34855359E+02  4.70393937E+01  1.88603770E+00  1.30254646E+01
------------------------------------------------------------------------------------------------
  Sum                            7.30128847E+03  1.56985486E+03  2.32356356E-11  6.11999999E+02
```

The error bar is the root of the sum of the squares of the two changes in each element's mean. It covers the settings and the choice between these two functionals, and not the choice of how to divide space.

| Element | First run (e) | Lighter settings (e) | HSE06 (e) | ± |
| --- | --- | --- | --- | --- |
| Zn | +1.351 | +1.353 | +1.366 | 0.013 |
| Sb | +1.923 | +1.926 | +1.951 | 0.025 |
| O | -1.286 | -1.288 | -1.304 | 0.017 |

Hirshfeld's rule divides space otherwise. It shares the density at each point among the atoms in proportion to their free, neutral densities, and usually gives smaller charges. Here it was applied to the smooth valence density of the first run.

```
* Integrated atomic properties
# Integrable properties 1 to 4
# Id   cp   ncp   Name  Z   mult     Volume            Pop             Lap          electrons
  1    1    1      O    8   --   5.65185049E+01  8.31055198E+00 -2.58340615E+00  6.31151187E+00
  2    2    2      O    8   --   5.68447008E+01  8.32825268E+00 -2.45816481E+00  6.33053735E+00
  3    3    3      O    8   --   7.20681520E+01  8.39405378E+00 -2.02005624E+00  6.39556065E+00
  4    4    4      O    8   --   6.10103774E+01  8.38830091E+00 -2.25163938E+00  6.37815303E+00
  5    5    5      O    8   --   5.77336049E+01  8.40010933E+00 -2.51025641E+00  6.32371487E+00
  6    6    6      O    8   --   6.22624554E+01  8.39012048E+00 -2.45955460E+00  6.36585720E+00
  7    7    7      O    8   --   6.26898676E+01  8.33816158E+00 -2.41372064E+00  6.34058742E+00
  8    8    8      O    8   --   5.93065405E+01  8.34252445E+00 -2.46383061E+00  6.32812410E+00
  9    9    9      O    8   --   5.47988367E+01  8.31077696E+00 -2.54567968E+00  6.31611822E+00
  10   10   10     O    8   --   6.26925846E+01  8.40279915E+00 -2.46928242E+00  6.34521852E+00
  11   11   11     O    8   --   5.29767375E+01  8.31665816E+00 -2.66378134E+00  6.30139834E+00
  12   12   12     O    8   --   5.75223095E+01  8.33287282E+00 -2.53999967E+00  6.33016648E+00
  13   13   13     O    8   --   6.21903154E+01  8.35115761E+00 -2.42631416E+00  6.34711419E+00
  14   14   14     O    8   --   5.92039560E+01  8.31441194E+00 -2.46234764E+00  6.31625978E+00
  15   15   15     O    8   --   6.04977473E+01  8.32014229E+00 -2.43828958E+00  6.32604450E+00
  16   16   16     O    8   --   5.75900204E+01  8.33982566E+00 -2.40249237E+00  6.33509942E+00
  17   17   17     O    8   --   5.54482012E+01  8.33514291E+00 -2.57356413E+00  6.33169847E+00
  18   18   18     O    8   --   5.73507631E+01  8.33086664E+00 -2.42574370E+00  6.32399018E+00
  19   19   19     O    8   --   5.97204578E+01  8.32547413E+00 -2.48333841E+00  6.31527787E+00
  20   20   20     O    8   --   5.64376657E+01  8.31390904E+00 -2.54270980E+00  6.31435957E+00
  21   21   21     O    8   --   5.52803197E+01  8.31664326E+00 -2.57961765E+00  6.31890314E+00
  22   22   22     O    8   --   6.04937754E+01  8.33978674E+00 -2.41679727E+00  6.34514522E+00
  23   23   23     O    8   --   6.29237444E+01  8.34769068E+00 -2.41673427E+00  6.34150174E+00
  24   24   24     O    8   --   6.51777596E+01  8.37053685E+00 -2.38409808E+00  6.34896853E+00
  25   25   25     O    8   --   6.33892721E+01  8.38139406E+00 -2.33892354E+00  6.35491276E+00
  26   26   26     O    8   --   5.99573391E+01  8.32738381E+00 -2.40567234E+00  6.33474403E+00
  27   27   27     O    8   --   5.94675375E+01  8.32153275E+00 -2.43645401E+00  6.31847824E+00
  28   28   28     O    8   --   6.25445384E+01  8.34991625E+00 -2.40019311E+00  6.34072177E+00
  29   29   29     O    8   --   5.43391633E+01  8.32372424E+00 -2.60232477E+00  6.30819173E+00
  30   30   30     O    8   --   6.01808318E+01  8.35031495E+00 -2.49264167E+00  6.36021966E+00
  31   31   31     O    8   --   6.12060161E+01  8.38487364E+00 -2.37772449E+00  6.34896850E+00
  32   32   32     O    8   --   5.39251295E+01  8.31115585E+00 -2.47256249E+00  6.31337402E+00
  33   33   33     O    8   --   5.84383061E+01  8.38276274E+00 -2.56742712E+00  6.34186549E+00
  34   34   34     O    8   --   5.60417783E+01  8.30465024E+00 -2.58618788E+00  6.30729302E+00
  35   35   35     O    8   --   5.91406867E+01  8.34192253E+00 -2.43437461E+00  6.32308987E+00
  36   36   36     O    8   --   5.80855676E+01  8.36640583E+00 -2.57512339E+00  6.34101164E+00
  37   37   37     O    8   --   6.78570688E+01  8.35048119E+00 -2.30933579E+00  6.34975405E+00
  38   38   38     O    8   --   5.50726266E+01  8.32173988E+00 -2.44076557E+00  6.32971244E+00
  39   39   39     Zn   30  --   1.21891872E+02  3.11578393E+01  2.12714002E+00  1.16282048E+01
  40   40   40     Zn   30  --   1.19322626E+02  2.84481772E+01  2.27449940E+00  1.15742822E+01
  41   41   41     Sb   51  --   1.97803321E+02  4.93380262E+01  3.64173298E+00  1.44789576E+01
  42   42   42     Sb   51  --   2.45023847E+02  4.88734099E+01  3.38258030E+00  1.45187293E+01
  43   43   43     Sb   51  --   2.07528829E+02  4.91212126E+01  3.53038792E+00  1.44876819E+01
  44   44   44     Sb   51  --   1.94643518E+02  4.88507153E+01  3.81236165E+00  1.45060378E+01
  45   45   45     Sb   51  --   2.32107151E+02  4.89259126E+01  3.37839362E+00  1.45490742E+01
  46   46   46     Sb   51  --   1.86676273E+02  4.88818923E+01  3.85542458E+00  1.44524223E+01
  47   47   47     Sb   51  --   2.06010987E+02  4.89654126E+01  3.67203532E+00  1.45387752E+01
  48   48   48     Sb   51  --   2.11263209E+02  5.21689972E+01  3.53451730E+00  1.44945301E+01
  49   49   49     Sb   51  --   1.89638762E+02  4.99479299E+01  3.82036362E+00  1.44624673E+01
  50   50   50     Sb   51  --   1.93669004E+02  4.88217568E+01  3.73139346E+00  1.44802805E+01
  51   51   51     Sb   51  --   1.90286225E+02  5.02529519E+01  3.75021491E+00  1.45177694E+01
  52   52   52     Sb   51  --   1.99242738E+02  4.89003967E+01  3.78063189E+00  1.45189632E+01
  53   53   53     Sb   51  --   1.92332613E+02  4.88873955E+01  3.65782560E+00  1.45000414E+01
  54   54   54     Sb   51  --   1.94429156E+02  4.91497543E+01  3.89124378E+00  1.44952856E+01
  55   55   55     Sb   51  --   1.91396692E+02  6.60568591E+01  3.71478613E+00  1.45277021E+01
  56   56   56     Sb   51  --   2.07332033E+02  5.39262017E+01  3.74712148E+00  1.45173338E+01
  57   57   57     Sb   51  --   1.95293499E+02  4.89677731E+01  3.83251763E+00  1.45420866E+01
  58   58   58     Sb   51  --   2.00630462E+02  4.90035148E+01  3.66540223E+00  1.45136882E+01
  59   59   59     Sb   51  --   1.99984447E+02  4.91725516E+01  3.79069139E+00  1.45004608E+01
  60   60   60     Sb   51  --   1.81472929E+02  4.91839698E+01  3.96379047E+00  1.44725415E+01
  61   61   61     Sb   51  --   1.81239199E+02  4.90459532E+01  3.68856748E+00  1.45199347E+01
  62   62   62     Sb   51  --   2.02266564E+02  5.48107173E+01  3.70118131E+00  1.44989091E+01
  63   63   63     Sb   51  --   2.07109371E+02  4.90501081E+01  3.68556078E+00  1.45339685E+01
  64   64   64     Sb   51  --   1.94307888E+02  4.89907772E+01  3.74076452E+00  1.44662265E+01
------------------------------------------------------------------------------------------------
  Sum                            7.30128847E+03  1.58597923E+03  1.35981448E-09  6.12000003E+02
```

critic2 took 43.3 s, reading the grids included, with 16 threads (AMD EPYC).

| Element | Valence | Mean N | Hirshfeld charge (e) | Bader charge (e) |
| --- | --- | --- | --- | --- |
| Zn | 12 | 11.601 | +0.399 | +1.351 |
| Sb | 15 | 14.504 | +0.496 | +1.923 |
| O | 6 | 6.334 | -0.334 | -1.286 |

The nominal charges are oxidation states that were assumed with the composition, and not calculated, so they need not be this structure's. Against them the mean Bader charges are Zn +1.35 for +2 (68%), Sb +1.92 for +3 (64%) and O -1.29 for -2 (64%).

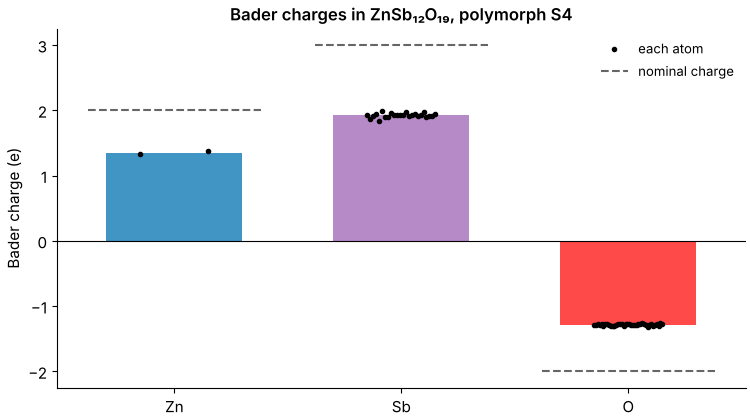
The Bader charge of each atom (dots) and each element's mean (bars), with the assumed nominal charges (dashed).

Neighbours are pairs with no third atom in the sphere that they span, and within 1.2 times either atom's nearest distance, with each distance scaled by the two covalent radii. A contact with under a fifth of the density of the densest one between the same elements is left out, as is one whose line dips twice. Along each pair's straight line the density of all electrons was interpolated, and its least value found. That lies close to the bond critical point of an unbent bond. It is low where closed shells touch, and higher where electrons are shared. Its place divides the distance into two radii.

| Pair | Distance (Å) | In the cell | Least density (e/Å³) | First radius (Å) | Second radius (Å) |
| --- | --- | --- | --- | --- | --- |
| Sb5–O3 | 1.898 | 1 | 1.001 | 0.97 | 0.93 |
| Sb2–O6 | 1.932 | 1 | 0.924 | 0.99 | 0.95 |
| Sb9–O18 | 1.934 | 1 | 0.919 | 0.99 | 0.95 |
| Sb17–O22 | 1.935 | 1 | 0.922 | 0.99 | 0.95 |
| Sb16–O31 | 1.936 | 1 | 0.912 | 0.99 | 0.95 |
| Sb21–O4 | 1.936 | 1 | 0.940 | 0.99 | 0.95 |
| Sb23–O37 | 1.948 | 1 | 0.906 | 0.99 | 0.95 |
| Sb11–O38 | 1.951 | 1 | 0.899 | 1.00 | 0.96 |
| Sb10–O18 | 1.956 | 1 | 0.869 | 1.02 | 0.94 |
| Sb2–O10 | 1.959 | 1 | 0.854 | 1.00 | 0.96 |
| Sb3–O13 | 1.960 | 1 | 0.877 | 1.02 | 0.94 |
| Sb24–O19 | 1.963 | 1 | 0.857 | 1.02 | 0.94 |
| Sb18–O23 | 1.964 | 1 | 0.866 | 1.00 | 0.96 |
| Sb7–O25 | 1.965 | 1 | 0.875 | 1.00 | 0.96 |
| Sb13–O26 | 1.965 | 1 | 0.860 | 1.00 | 0.96 |
| Sb15–O26 | 1.965 | 1 | 0.857 | 1.00 | 0.96 |
| Sb1–O7 | 1.970 | 1 | 0.841 | 1.00 | 0.97 |
| Sb18–O21 | 1.970 | 1 | 0.863 | 1.00 | 0.97 |
| Sb2–O24 | 1.971 | 1 | 0.838 | 1.01 | 0.97 |
| Sb13–O24 | 1.975 | 1 | 0.830 | 1.03 | 0.95 |
| Sb12–O19 | 1.976 | 1 | 0.826 | 1.01 | 0.97 |
| Sb20–O28 | 1.976 | 1 | 0.839 | 1.01 | 0.97 |
| Sb12–O16 | 1.980 | 1 | 0.844 | 1.01 | 0.97 |
| Sb8–O8 | 1.982 | 1 | 0.828 | 1.01 | 0.97 |
| Sb3–O7 | 1.984 | 1 | 0.808 | 1.03 | 0.95 |
| Sb22–O20 | 1.985 | 1 | 0.835 | 1.01 | 0.97 |
| Sb21–O27 | 1.986 | 1 | 0.825 | 1.01 | 0.97 |
| Sb8–O33 | 1.987 | 1 | 0.818 | 1.01 | 0.97 |
| Sb19–O27 | 1.987 | 1 | 0.827 | 1.01 | 0.97 |
| Sb1–O5 | 1.989 | 1 | 0.801 | 1.03 | 0.95 |
| Sb8–O23 | 1.990 | 1 | 0.808 | 1.01 | 0.98 |
| Sb24–O28 | 1.990 | 1 | 0.815 | 1.01 | 0.98 |
| Sb14–O9 | 1.994 | 1 | 0.815 | 1.02 | 0.98 |
| Sb14–O5 | 1.998 | 1 | 0.791 | 1.02 | 0.98 |
| Sb22–O34 | 1.999 | 1 | 0.803 | 1.02 | 0.98 |
| Sb6–O8 | 2.000 | 1 | 0.788 | 1.02 | 0.98 |
| Sb4–O1 | 2.001 | 1 | 0.794 | 1.02 | 0.98 |
| Sb13–O17 | 2.001 | 1 | 0.805 | 1.02 | 0.98 |
| Sb10–O9 | 2.002 | 1 | 0.796 | 1.02 | 0.98 |
| Sb7–O2 | 2.003 | 1 | 0.798 | 1.02 | 0.98 |
| Sb11–O29 | 2.003 | 1 | 0.797 | 1.02 | 0.98 |
| Sb22–O37 | 2.003 | 1 | 0.788 | 1.02 | 0.98 |
| Sb4–O12 | 2.004 | 1 | 0.787 | 1.02 | 0.98 |
| Sb6–O10 | 2.006 | 1 | 0.769 | 1.02 | 0.98 |
| Sb15–O32 | 2.007 | 1 | 0.796 | 1.02 | 0.98 |
| Sb5–O35 | 2.011 | 1 | 0.779 | 1.03 | 0.99 |
| Sb19–O29 | 2.011 | 1 | 0.777 | 1.03 | 0.99 |
| Sb23–O32 | 2.014 | 1 | 0.786 | 1.03 | 0.99 |
| Sb15–O31 | 2.017 | 1 | 0.755 | 1.03 | 0.99 |
| Sb3–O12 | 2.021 | 1 | 0.756 | 1.03 | 0.99 |
| Sb16–O30 | 2.022 | 1 | 0.743 | 1.03 | 0.99 |
| Sb11–O30 | 2.024 | 1 | 0.752 | 1.03 | 0.99 |
| Sb17–O34 | 2.025 | 1 | 0.759 | 1.03 | 0.99 |
| Sb6–O11 | 2.028 | 1 | 0.749 | 1.03 | 0.99 |
| Sb5–O15 | 2.029 | 1 | 0.752 | 1.03 | 0.99 |
| Sb19–O25 | 2.033 | 1 | 0.752 | 1.04 | 1.00 |
| Sb9–O15 | 2.035 | 1 | 0.732 | 1.04 | 1.00 |
| Sb1–O36 | 2.036 | 1 | 0.741 | 1.04 | 1.00 |
| Sb9–O1 | 2.037 | 1 | 0.719 | 1.04 | 1.00 |
| Sb10–O14 | 2.037 | 1 | 0.747 | 1.04 | 1.00 |
| Sb14–O22 | 2.039 | 1 | 0.714 | 1.04 | 1.00 |
| Sb16–O20 | 2.050 | 1 | 0.715 | 1.05 | 1.00 |
| Sb24–O11 | 2.054 | 1 | 0.706 | 1.05 | 1.01 |
| Sb7–O17 | 2.055 | 1 | 0.698 | 1.05 | 1.01 |
| Sb20–O21 | 2.062 | 1 | 0.697 | 1.05 | 1.01 |
| Sb18–O35 | 2.094 | 1 | 0.645 | 1.05 | 1.05 |
| Sb20–O36 | 2.094 | 1 | 0.658 | 1.05 | 1.05 |
| Sb21–O14 | 2.094 | 1 | 0.651 | 1.05 | 1.05 |
| Sb12–O13 | 2.095 | 1 | 0.644 | 1.07 | 1.03 |
| Sb4–O2 | 2.134 | 1 | 0.603 | 1.07 | 1.07 |
| Sb17–O6 | 2.148 | 1 | 0.559 | 1.07 | 1.07 |
| Sb23–O33 | 2.153 | 1 | 0.561 | 1.08 | 1.08 |
| Sb23–O38 | 2.193 | 1 | 0.522 | 1.10 | 1.10 |
| Sb17–O16 | 2.194 | 1 | 0.531 | 1.10 | 1.10 |
| Sb4–O11 | 2.195 | 1 | 0.521 | 1.10 | 1.10 |
| Sb14–O29 | 2.311 | 1 | 0.402 | 1.18 | 1.13 |
| Sb12–O34 | 2.329 | 1 | 0.391 | 1.19 | 1.14 |
| Sb7–O1 | 2.347 | 1 | 0.374 | 1.20 | 1.15 |
| Sb15–O33 | 2.370 | 1 | 0.361 | 1.21 | 1.16 |
| Sb18–O36 | 2.396 | 1 | 0.339 | 1.22 | 1.17 |
| Zn1–O3 | 1.905 | 1 | 0.672 | 0.93 | 0.97 |
| Zn1–O16 | 1.985 | 1 | 0.564 | 0.97 | 1.01 |
| Zn1–O4 | 1.987 | 1 | 0.573 | 0.97 | 1.01 |
| Zn2–O38 | 1.993 | 1 | 0.558 | 0.98 | 1.02 |
| Zn1–O2 | 2.004 | 1 | 0.541 | 0.98 | 1.02 |
| Zn2–O35 | 2.050 | 1 | 0.492 | 0.98 | 1.07 |
| Zn2–O14 | 2.080 | 1 | 0.458 | 1.00 | 1.08 |
| Zn2–O32 | 2.113 | 1 | 0.418 | 1.04 | 1.08 |
| Zn2–O15 | 2.132 | 1 | 0.406 | 1.04 | 1.09 |

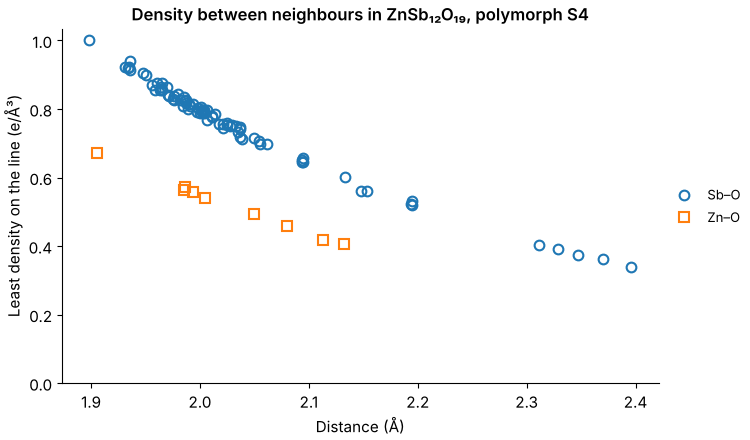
The least electron density on the straight line between each pair of neighbours, against their distance.

This is the density in e/Å³ along the densest contact of each pair of elements, against the share of the way from the first atom to the second.

| Share | Sb–O, 1.90 Å | Zn–O, 1.91 Å |
| --- | --- | --- |
| 0.15 | 40.5 | 46 |
| 0.20 | 26.4 | 22.5 |
| 0.25 | 15.1 | 9.66 |
| 0.30 | 7.36 | 4.14 |
| 0.35 | 3.5 | 1.93 |
| 0.40 | 1.84 | 1.05 |
| 0.45 | 1.2 | 0.733 |
| 0.50 | 1.01 | 0.675 |
| 0.55 | 1.05 | 0.779 |
| 0.60 | 1.29 | 1.04 |
| 0.65 | 1.72 | 1.49 |
| 0.70 | 2.38 | 2.21 |
| 0.75 | 3.37 | 3.28 |
| 0.80 | 4.7 | 4.73 |
| 0.85 | 6.38 | 6.55 |

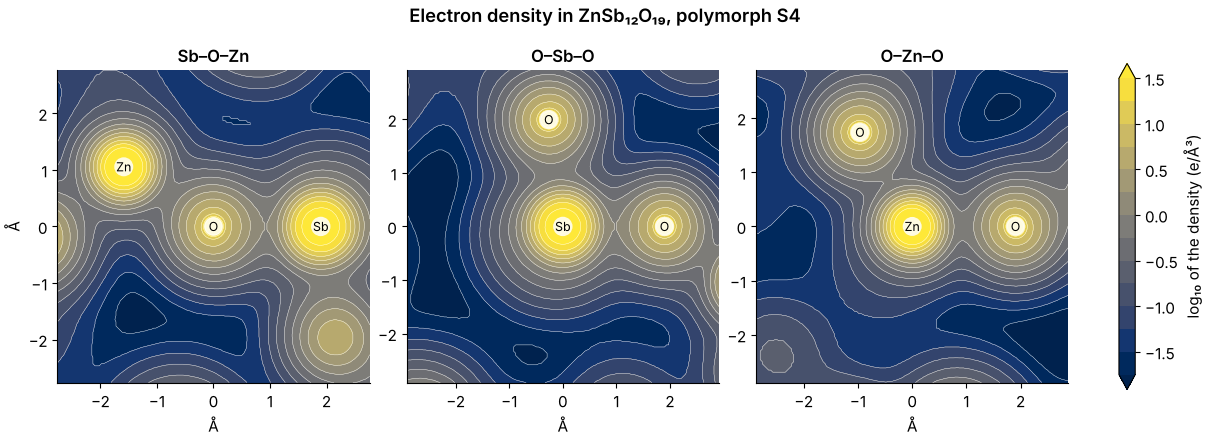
The density of all electrons in planes through Sb–O–Zn, O–Sb–O and O–Zn–O, with contours a quarter of a decade apart. Atoms within 0.35 Å of a plane are labelled.

The electron localisation function, ELF, is near 1 where electrons pair, 0.5 in a uniform gas, and near 0 between closed shells. It was found from the smooth valence orbitals on a grid of 60×60×80 points, so it is only qualitative near a nucleus, and means nothing inside the cores. These are its values along the same lines.

| Share | Sb–O | Zn–O |
| --- | --- | --- |
| 0.25 | 0.03 | 0.03 |
| 0.30 | 0.09 | 0.07 |
| 0.35 | 0.19 | 0.12 |
| 0.40 | 0.27 | 0.16 |
| 0.45 | 0.34 | 0.17 |
| 0.50 | 0.40 | 0.23 |
| 0.55 | 0.52 | 0.42 |
| 0.60 | 0.66 | 0.67 |
| 0.65 | 0.76 | 0.81 |
| 0.70 | 0.79 | 0.83 |
| 0.75 | 0.76 | 0.80 |

| Pair | Mean ELF where the density is least |
| --- | --- |
| Sb–O | 0.37 |
| Zn–O | 0.17 |

Its maxima above 0.6 that lie over 0.45 Å from every nucleus mark bonding pairs, lone pairs, or the closed outer shell of an anion or a cation. One this close to a heavy atom can lie inside its core. In a void with almost no density the function is unreliable. Those over 0.5 Å beyond the nearest atom's covalent radius aren't listed. This is the highest beside each site.

| Nearest site | ELF | Fractional position | Distance (Å) | Next nearest | Its distance (Å) |
| --- | --- | --- | --- | --- | --- |
| Sb2 | 0.93 | 0.500 0.833 0.062 | 1.60 | O23 | 2.89 |
| Sb7 | 0.91 | 0.733 0.250 0.812 | 1.46 | O24 | 2.85 |
| Sb4 | 0.91 | 0.050 0.300 0.338 | 1.50 | O11 | 2.87 |
| Sb5 | 0.90 | 0.467 0.017 0.888 | 1.52 | O15 | 2.84 |
| Sb16 | 0.90 | 0.967 0.283 0.850 | 1.44 | O3 | 2.78 |
| Sb22 | 0.90 | 0.517 0.267 0.975 | 1.46 | O6 | 2.65 |
| Sb10 | 0.90 | 0.367 0.783 0.400 | 1.49 | O13 | 2.81 |
| Sb19 | 0.90 | 0.700 0.783 0.925 | 1.43 | O26 | 2.71 |
| Sb18 | 0.90 | 0.217 0.267 0.162 | 1.52 | O34 | 2.71 |
| Sb23 | 0.90 | 0.433 0.817 0.850 | 1.44 | O29 | 2.64 |
| Sb15 | 0.89 | 0.033 0.467 0.175 | 1.45 | O11 | 2.55 |
| Sb8 | 0.89 | 0.283 0.750 0.262 | 1.51 | O23 | 2.72 |
| Sb24 | 0.89 | 0.717 0.583 0.100 | 1.46 | O20 | 2.67 |
| Sb17 | 0.89 | 0.250 0.033 0.338 | 1.44 | O36 | 2.54 |
| O25 | 0.88 | 0.700 0.050 0.675 | 0.62 | Sb7 | 2.30 |
| O27 | 0.88 | 0.967 0.733 0.688 | 0.59 | Sb19 | 2.21 |
| O14 | 0.88 | 0.217 0.600 0.662 | 0.64 | Sb10 | 2.23 |
| O19 | 0.88 | 0.517 0.517 0.350 | 0.58 | Sb24 | 2.16 |
| O37 | 0.88 | 0.433 0.533 0.100 | 0.59 | Sb23 | 2.19 |
| O18 | 0.88 | 0.567 0.550 0.562 | 0.59 | Sb10 | 2.13 |
| O26 | 0.88 | 0.917 0.750 0.962 | 0.56 | Sb15 | 2.18 |
| Sb12 | 0.88 | 0.233 0.483 0.262 | 1.41 | O34 | 2.60 |
| Sb14 | 0.88 | 0.500 0.033 0.638 | 1.39 | O29 | 2.74 |
| O15 | 0.88 | 0.517 0.317 0.738 | 0.59 | Sb9 | 2.21 |
| O24 | 0.88 | 0.750 0.067 0.038 | 0.57 | Sb2 | 2.18 |
| Sb3 | 0.88 | 0.983 0.517 0.675 | 1.39 | O30 | 2.52 |
| O13 | 0.88 | 0.283 0.467 0.525 | 0.60 | Sb3 | 2.17 |
| O28 | 0.88 | 0.750 0.250 0.350 | 0.61 | Sb20 | 2.22 |
| O31 | 0.88 | 0.967 0.583 0.900 | 0.64 | Sb16 | 2.21 |
| O7 | 0.88 | 0.050 0.767 0.412 | 0.58 | Sb1 | 2.20 |
| O12 | 0.88 | 0.017 0.567 0.388 | 0.61 | Sb3 | 2.29 |
| Sb11 | 0.88 | 0.750 0.533 0.612 | 1.39 | O1 | 2.52 |
| O8 | 0.88 | 0.950 0.783 0.175 | 0.58 | Sb6 | 2.19 |
| O23 | 0.88 | 0.200 0.000 0.038 | 0.61 | Sb18 | 2.17 |
| O22 | 0.88 | 0.567 0.967 0.375 | 0.63 | Sb17 | 2.13 |
| O20 | 0.87 | 0.733 0.267 0.100 | 0.60 | Sb20 | 2.12 |
| O38 | 0.87 | 0.500 0.500 0.862 | 0.58 | Zn2 | 2.12 |
| O9 | 0.87 | 0.483 0.750 0.638 | 0.60 | Sb10 | 2.13 |
| O10 | 0.87 | 0.617 0.717 0.262 | 0.61 | Sb2 | 2.17 |
| O5 | 0.87 | 0.783 0.900 0.450 | 0.60 | Sb14 | 2.17 |
| O30 | 0.87 | 0.717 0.550 0.875 | 0.57 | Sb11 | 2.22 |
| O35 | 0.87 | 0.200 0.283 0.900 | 0.62 | Zn2 | 2.08 |
| O1 | 0.87 | 0.750 0.367 0.575 | 0.63 | Sb4 | 2.17 |
| O17 | 0.87 | 0.017 0.017 0.775 | 0.62 | Sb13 | 2.20 |
| O3 | 0.87 | 0.183 0.217 0.738 | 0.61 | Zn1 | 2.05 |
| O4 | 0.87 | 0.217 0.950 0.550 | 0.60 | Zn1 | 2.21 |
| O33 | 0.87 | 0.183 0.767 0.038 | 0.59 | Sb8 | 2.11 |
| O36 | 0.87 | 0.033 0.000 0.262 | 0.61 | Sb20 | 2.21 |
| O32 | 0.87 | 0.233 0.550 0.900 | 0.62 | Zn2 | 1.66 |
| O34 | 0.87 | 0.500 0.283 0.250 | 0.64 | Sb17 | 2.20 |
| O6 | 0.87 | 0.450 0.083 0.150 | 0.62 | Sb2 | 2.15 |
| O2 | 0.87 | 0.017 0.283 0.600 | 0.57 | Zn1 | 2.02 |
| O21 | 0.87 | 0.967 0.283 0.075 | 0.58 | Sb16 | 2.11 |
| O11 | 0.87 | 0.867 0.517 0.300 | 0.58 | Sb4 | 2.10 |
| O16 | 0.86 | 0.367 0.217 0.450 | 0.60 | Zn1 | 2.16 |
| O29 | 0.86 | 0.717 0.817 0.650 | 0.57 | Sb14 | 2.06 |
| Sb20 | 0.86 | 0.750 0.017 0.212 | 1.47 | O24 | 2.39 |
| Sb21 | 0.85 | 0.167 0.817 0.838 | 1.42 | O26 | 2.44 |
| Sb13 | 0.84 | 0.067 0.050 0.962 | 1.39 | O23 | 2.28 |
| Sb6 | 0.84 | 0.767 0.717 0.462 | 1.43 | O5 | 2.39 |
| Sb1 | 0.84 | 0.017 0.033 0.525 | 1.37 | O4 | 2.43 |
| Sb9 | 0.82 | 0.500 0.250 0.512 | 1.35 | O16 | 2.37 |

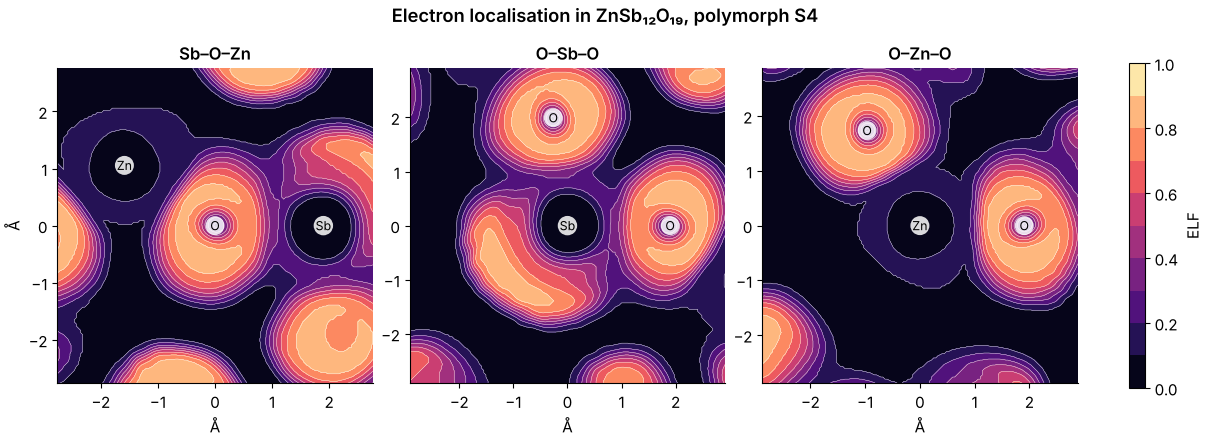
The electron localisation function of the valence electrons in planes through Sb–O–Zn, O–Sb–O and O–Zn–O. Atoms within 0.35 Å of a plane are labelled, and values inside their cores mean nothing. Any specks or ragged edges where the density is low are numerical noise.

VASP averages an electron's electrostatic energy in the smooth density over a small sphere round each nucleus. Between atoms of one element, a lower energy tends to bind the core electrons more tightly. It isn't a core level, which also feels exchange and correlation, and the true shape of the atom's own shells inside its sphere. So calculated core levels can split by more or less. These are VASP's values in eV, with the atoms in order of atomic number.

```
 average (electrostatic) potential at core
       1-120.3583       2-120.0481       3-119.2051       4-119.3685       5-120.1069
       6-119.5861       7-120.1138       8-120.2011       9-120.0521      10-119.9971
      11-120.5401      12-120.3045      13-119.8913      14-120.4148      15-120.2027
      16-119.8660      17-119.8816      18-120.0311      19-120.2648      20-120.1663
      21-120.1410      22-119.6174      23-120.1878      24-119.9874      25-119.6859
      26-119.9102      27-120.0970      28-119.9841      29-120.2210      30-119.4362
      31-119.5730      32-120.2735      33-119.9466      34-120.2670      35-120.2071
      36-119.9896      37-119.8260      38-119.9142      39 -68.2178      40 -68.7311
      41 -88.5587      42 -88.4249      43 -88.6270      44 -88.7121      45 -88.3318
      46 -88.6321      47 -88.3875      48 -88.6137      49 -88.5497      50 -88.6002
      51 -88.3429      52 -88.4692      53 -88.3554      54 -88.4179      55 -88.5004
      56 -88.2792      57 -88.3012      58 -88.6549      59 -88.3684      60 -88.4263
      61 -88.3262      62 -88.4661      63 -88.4695      64 -88.6867
```

| Site | Energy at the core (eV) | Below the element's mean (eV) | Madelung potential of the Bader charges (V) | Of the nominal charges (V) |
| --- | --- | --- | --- | --- |
| Zn1 | -68.218 | -0.26 | -17.27 | -26.57 |
| Zn2 | -68.731 | +0.26 | -19.16 | -29.17 |
| Sb1 | -88.559 | +0.08 | -20.09 | -31.46 |
| Sb2 | -88.425 | -0.05 | -17.88 | -27.85 |
| Sb3 | -88.627 | +0.15 | -19.84 | -31.15 |
| Sb4 | -88.712 | +0.23 | -20.14 | -31.23 |
| Sb5 | -88.332 | -0.15 | -16.69 | -26.76 |
| Sb6 | -88.632 | +0.15 | -22.50 | -34.60 |
| Sb7 | -88.388 | -0.09 | -18.78 | -29.38 |
| Sb8 | -88.614 | +0.13 | -18.35 | -28.42 |
| Sb9 | -88.550 | +0.07 | -22.01 | -34.46 |
| Sb10 | -88.600 | +0.12 | -21.40 | -33.67 |
| Sb11 | -88.343 | -0.14 | -20.78 | -32.41 |
| Sb12 | -88.469 | -0.01 | -19.91 | -31.20 |
| Sb13 | -88.355 | -0.12 | -19.43 | -29.82 |
| Sb14 | -88.418 | -0.06 | -21.40 | -33.34 |
| Sb15 | -88.500 | +0.02 | -19.74 | -30.77 |
| Sb16 | -88.279 | -0.20 | -20.34 | -31.42 |
| Sb17 | -88.301 | -0.18 | -19.40 | -30.22 |
| Sb18 | -88.655 | +0.18 | -18.16 | -28.16 |
| Sb19 | -88.368 | -0.11 | -20.26 | -31.32 |
| Sb20 | -88.426 | -0.05 | -22.36 | -34.48 |
| Sb21 | -88.326 | -0.15 | -19.98 | -31.61 |
| Sb22 | -88.466 | -0.01 | -19.71 | -30.70 |
| Sb23 | -88.469 | -0.01 | -18.31 | -28.51 |
| Sb24 | -88.687 | +0.21 | -21.52 | -33.53 |
| O1 | -120.358 | +0.36 | +12.46 | +19.03 |
| O2 | -120.048 | +0.05 | +14.15 | +21.77 |
| O3 | -119.205 | -0.79 | +13.92 | +21.99 |
| O4 | -119.368 | -0.63 | +13.90 | +21.35 |
| O5 | -120.107 | +0.11 | +11.59 | +17.54 |
| O6 | -119.586 | -0.41 | +14.72 | +23.15 |
| O7 | -120.114 | +0.12 | +13.08 | +20.38 |
| O8 | -120.201 | +0.20 | +12.58 | +19.68 |
| O9 | -120.052 | +0.06 | +11.66 | +17.59 |
| O10 | -119.997 | 0.00 | +12.77 | +19.76 |
| O11 | -120.540 | +0.54 | +12.18 | +18.27 |
| O12 | -120.305 | +0.31 | +13.72 | +21.02 |
| O13 | -119.891 | -0.11 | +12.35 | +19.01 |
| O14 | -120.415 | +0.42 | +11.91 | +18.13 |
| O15 | -120.203 | +0.21 | +13.36 | +20.64 |
| O16 | -119.866 | -0.13 | +13.68 | +20.80 |
| O17 | -119.882 | -0.11 | +14.24 | +22.26 |
| O18 | -120.031 | +0.03 | +10.37 | +15.69 |
| O19 | -120.265 | +0.27 | +11.42 | +17.51 |
| O20 | -120.166 | +0.17 | +12.24 | +19.14 |
| O21 | -120.141 | +0.14 | +13.26 | +20.56 |
| O22 | -119.617 | -0.38 | +11.88 | +17.97 |
| O23 | -120.188 | +0.19 | +15.61 | +25.01 |
| O24 | -119.987 | -0.01 | +14.42 | +22.99 |
| O25 | -119.686 | -0.31 | +13.09 | +20.60 |
| O26 | -119.910 | -0.09 | +13.25 | +21.12 |
| O27 | -120.097 | +0.10 | +11.66 | +18.52 |
| O28 | -119.984 | -0.01 | +11.47 | +17.38 |
| O29 | -120.221 | +0.22 | +12.66 | +19.45 |
| O30 | -119.436 | -0.56 | +13.37 | +20.62 |
| O31 | -119.573 | -0.42 | +11.70 | +18.27 |
| O32 | -120.273 | +0.28 | +13.54 | +21.16 |
| O33 | -119.947 | -0.05 | +15.16 | +23.84 |
| O34 | -120.267 | +0.27 | +12.97 | +20.11 |
| O35 | -120.207 | +0.21 | +13.87 | +21.94 |
| O36 | -119.990 | -0.01 | +13.98 | +21.40 |
| O37 | -119.826 | -0.17 | +13.46 | +21.42 |
| O38 | -119.914 | -0.08 | +12.94 | +19.94 |

The Madelung potentials are Ewald sums over point charges at the other nuclei. A higher one binds electrons more tightly, but it leaves out the atom's own charge and the shapes of its neighbours, so it need not follow small shifts. Their energy, E = ½ Σ qV, is -12.56 eV per atom with the Bader charges and -30.35 with the nominal ones.

## Thermal expansion and heat capacity of polymorph S4

The phonons here are calculated in the learned interatomic potential that was used for the structure search.

A harmonic crystal doesn't expand. A real one does because its frequencies change with strain, so that straining it can lower the phonons' free energy at the cost of some elastic energy. Two routes are taken. The first expands to first order about the static structure, which gives every direction. The second finds the least of the free energy over several volumes, which also gives the bulk modulus against temperature, but it keeps the static shape of the cell at each volume. Neither includes the change of frequency that the phonons' own amplitudes bring.

Polymorph S4's values are those of ordering S4 (P1, 64 atoms) alone. It stands for 100% of the weight at 300 K, which is its own and that of any other orderings that weren't calculated and are assigned to it. It is periodic, so disorder among the sites isn't included.

### Polymorph S4

The ordering (P1, 64 atoms) was taken from DFT and relaxed again in the learned potential, since phonons need a structure at rest in the forces that are used. Its volume went from 16.905 to 16.790 Å³ per atom, a change of −0.7%, and the furthest that an atom moved within the cell was 0.044 Å. The conventional cell is then a = 9.744, b = 9.880 and c = 12.783 Å, with α = 67.6°, β = 71.3° and γ = 78.9°.

The force constants come from moving each of the 64 atoms of the primitive cell by ±0.02 Å along three axes, in a supercell of 2496 atoms whose shortest repeat is 36.5 Å. On a mesh of 6×6×6 wave vectors, which avoids Γ, the frequencies reach 25.08 THz and average 9.43 THz. As interpolated, the lowest is imaginary, at 0.09i THz, and the 0.00% of the modes that are imaginary or under 0.1 THz are left out of every sum.

The softest interpolated modes were calculated again in supercells that hold their wave vectors, which are given in the conventional cell's reciprocal axes.

| q | Atoms in the supercell | Lowest mode as interpolated (THz) | Calculated directly (THz) |
| --- | --- | --- | --- |
| (−1/17, −1/17, −4/17) | 1088 | 0.17i | 0.36 |
| (0, 0, 1/6) | 384 | 0.16i | 0.24 |

The mesh's modes are spread as follows, per atom of the crystal. Each mode is divided among the elements by their shares of its kinetic energy.

| Frequency (THz) | All | O | Zn | Sb |
| --- | --- | --- | --- | --- |
| 0.00 to 0.84 | 0.0213 | 0.0035 | 0.0006 | 0.0172 |
| 0.84 to 1.67 | 0.1808 | 0.0333 | 0.0037 | 0.1439 |
| 1.67 to 2.51 | 0.2095 | 0.0444 | 0.0063 | 0.1588 |
| 2.51 to 3.34 | 0.1970 | 0.0529 | 0.0096 | 0.1346 |
| 3.34 to 4.18 | 0.2347 | 0.0742 | 0.0156 | 0.1449 |
| 4.18 to 5.02 | 0.2182 | 0.0711 | 0.0134 | 0.1337 |
| 5.02 to 5.85 | 0.1837 | 0.0661 | 0.0131 | 0.1045 |
| 5.85 to 6.69 | 0.1607 | 0.0788 | 0.0091 | 0.0728 |
| 6.69 to 7.53 | 0.1508 | 0.0930 | 0.0077 | 0.0500 |
| 7.53 to 8.36 | 0.1277 | 0.0922 | 0.0057 | 0.0298 |
| 8.36 to 9.20 | 0.0965 | 0.0772 | 0.0019 | 0.0174 |
| 9.20 to 10.03 | 0.0696 | 0.0573 | 0.0012 | 0.0111 |
| 10.03 to 10.87 | 0.0556 | 0.0433 | 0.0022 | 0.0101 |
| 10.87 to 11.71 | 0.0674 | 0.0561 | 0.0007 | 0.0106 |
| 11.71 to 12.54 | 0.0959 | 0.0791 | 0.0010 | 0.0159 |
| 12.54 to 13.38 | 0.0867 | 0.0742 | 0.0004 | 0.0121 |
| 13.38 to 14.21 | 0.0933 | 0.0828 | 0.0004 | 0.0101 |
| 14.21 to 15.05 | 0.0738 | 0.0668 | 0.0003 | 0.0067 |
| 15.05 to 15.89 | 0.0545 | 0.0499 | 0.0001 | 0.0045 |
| 15.89 to 16.72 | 0.0440 | 0.0407 | 0.0001 | 0.0032 |
| 16.72 to 17.56 | 0.0323 | 0.0303 | 0.0000 | 0.0020 |
| 17.56 to 18.40 | 0.0796 | 0.0745 | 0.0001 | 0.0050 |
| 18.40 to 19.23 | 0.0619 | 0.0583 | 0.0001 | 0.0036 |
| 19.23 to 20.07 | 0.0742 | 0.0701 | 0.0001 | 0.0040 |
| 20.07 to 20.90 | 0.0535 | 0.0504 | 0.0001 | 0.0030 |
| 20.90 to 21.74 | 0.0686 | 0.0647 | 0.0001 | 0.0038 |
| 21.74 to 22.58 | 0.0596 | 0.0563 | 0.0000 | 0.0033 |
| 22.58 to 23.41 | 0.0699 | 0.0660 | 0.0000 | 0.0039 |
| 23.41 to 24.25 | 0.0473 | 0.0445 | 0.0001 | 0.0027 |
| 24.25 to 25.08 | 0.0312 | 0.0295 | 0.0000 | 0.0017 |

#### Heat capacity and entropy

With x = hν/kT, a mode adds k·x²eˣ/(eˣ − 1)² to the heat capacity, k[x/(eˣ − 1) − ln(1 − e⁻ˣ)] to the entropy, and hν/2 + kT ln(1 − e⁻ˣ) to the free energy. These are averaged over the mesh, and given per atom. The mean square frequency is 135.13 THz², which corresponds to a Debye temperature of (h/k)·√(5⟨ν²⟩/3) = 720 K.

| T (K) | Free energy (meV) | Energy (meV) | Entropy (k) | Cv (k) | Cv (J/(g K)) |
| --- | --- | --- | --- | --- | --- |
| 0 | 58.53 | 58.53 | 0.0000 | 0.0000 | 0.0000 |
| 30 | 58.41 | 58.81 | 0.1535 | 0.3093 | 0.0450 |
| 40 | 58.23 | 59.14 | 0.2650 | 0.4738 | 0.0689 |
| 50 | 57.95 | 59.62 | 0.3880 | 0.6336 | 0.0921 |
| 75 | 56.76 | 61.38 | 0.7139 | 0.9851 | 0.1432 |
| 100 | 54.88 | 63.82 | 1.0374 | 1.2671 | 0.1842 |
| 125 | 52.31 | 66.80 | 1.3457 | 1.4979 | 0.2177 |
| 150 | 49.09 | 70.24 | 1.6365 | 1.6922 | 0.2460 |
| 200 | 40.87 | 78.23 | 2.1678 | 2.0007 | 0.2908 |
| 250 | 30.49 | 87.37 | 2.6399 | 2.2276 | 0.3238 |
| 300 | 18.20 | 97.34 | 3.0615 | 2.3940 | 0.3480 |
| 350 | 4.17 | 107.93 | 3.4403 | 2.5166 | 0.3658 |
| 400 | −11.40 | 118.98 | 3.7826 | 2.6080 | 0.3791 |
| 450 | −28.38 | 130.38 | 4.0939 | 2.6771 | 0.3891 |
| 500 | −46.64 | 142.03 | 4.3789 | 2.7303 | 0.3968 |
| 600 | −86.61 | 165.90 | 4.8837 | 2.8047 | 0.4077 |
| 700 | −130.61 | 190.29 | 5.3199 | 2.8527 | 0.4146 |
| 800 | −178.14 | 215.02 | 5.7031 | 2.8852 | 0.4194 |
| 900 | −228.78 | 239.99 | 6.0443 | 2.9082 | 0.4227 |
| 1000 | −282.22 | 265.13 | 6.3517 | 2.9249 | 0.4251 |

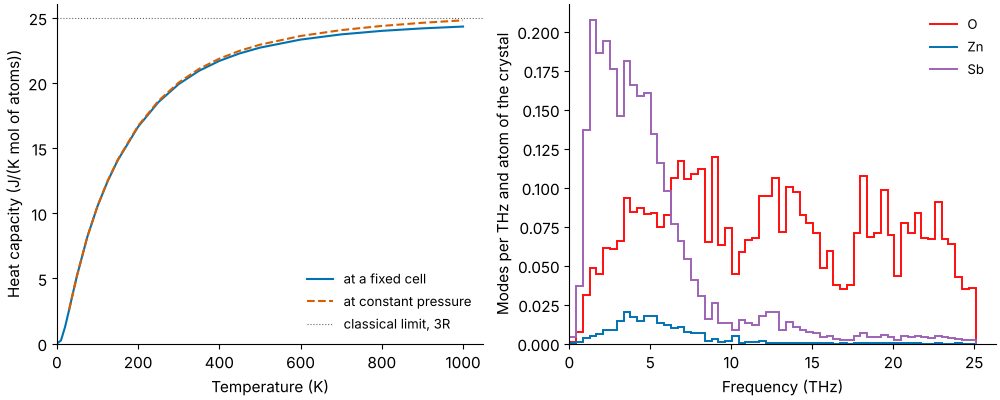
The lattice's heat capacity in S4 (left), and the density of the phonons from which it comes, divided among the elements by their shares of each mode's kinetic energy (right).

#### Stiffness

The cell was strained by ±0.6% in each of the six Voigt directions, with shears as engineering strains, and its atoms were relaxed each time. x, y and z are the Cartesian axes in which the conventional cell's unit vectors are a = (1.000, 0.000, 0.000), b = (0.193, 0.981, 0.000), c = (0.320, 0.325, 0.890). Stresses are in GPa, and positive in tension.

| Strain | xx | yy | zz | yz | xz | xy | Energy (meV/atom) | Largest shift (Å) |
| --- | --- | --- | --- | --- | --- | --- | --- | --- |
| +xx | 0.392 | 0.071 | 0.070 | 0.002 | −0.053 | −0.016 | 0.125 | 0.029 |
| −xx | −0.414 | −0.074 | −0.075 | −0.004 | 0.055 | 0.017 | 0.130 | 0.030 |
| +yy | 0.071 | 0.408 | 0.059 | −0.021 | −0.013 | 0.019 | 0.130 | 0.036 |
| −yy | −0.074 | −0.430 | −0.063 | 0.022 | 0.013 | −0.023 | 0.134 | 0.041 |
| +zz | 0.070 | 0.061 | 0.268 | −0.029 | −0.036 | −0.024 | 0.086 | 0.026 |
| −zz | −0.075 | −0.062 | −0.283 | 0.031 | 0.037 | 0.026 | 0.089 | 0.028 |
| +yz | 0.003 | −0.021 | −0.030 | 0.120 | −0.024 | 0.008 | 0.039 | 0.014 |
| −yz | −0.003 | 0.023 | 0.029 | −0.121 | 0.024 | −0.009 | 0.038 | 0.015 |
| +xz | −0.056 | −0.014 | −0.039 | −0.023 | 0.140 | 0.013 | 0.044 | 0.019 |
| −xz | 0.053 | 0.013 | 0.035 | 0.024 | −0.140 | −0.014 | 0.045 | 0.018 |
| +xy | −0.017 | 0.022 | −0.025 | 0.008 | 0.013 | 0.093 | 0.030 | 0.025 |
| −xy | 0.016 | −0.021 | 0.025 | −0.009 | −0.014 | −0.094 | 0.030 | 0.025 |

Each column of the stiffness is the difference between two such stresses over 0.012. So C₁₁ = (0.392 − (−0.414))/0.012 = 67.1 GPa. Making the matrix symmetric and giving it the relaxed structure's symmetry changes no entry by more than 0.1 GPa.

| C (GPa) | xx | yy | zz | yz | xz | xy |
| --- | --- | --- | --- | --- | --- | --- |
| xx | 67.1 | 12.1 | 12.1 | 0.5 | −9.0 | −2.7 |
| yy | 12.1 | 69.8 | 10.2 | −3.6 | −2.2 | 3.5 |
| zz | 12.1 | 10.2 | 45.9 | −5.0 | −6.1 | −4.2 |
| yz | 0.5 | −3.6 | −5.0 | 20.1 | −3.9 | 1.4 |
| xz | −9.0 | −2.2 | −6.1 | −3.9 | 23.4 | 2.2 |
| xy | −2.7 | 3.5 | −4.2 | 1.4 | 2.2 | 15.6 |

Its least eigenvalue is 13.4 GPa, so it resists every strain. Its inverse is the compliance S, and one over the sum of S's upper left nine entries is the static bulk modulus under even pressure, 24.6 GPa.

#### Grüneisen parameters

The force constants were calculated again in each of the twelve strained cells. A mode with eigenvector e and angular frequency ω then has γᵢ = −⟨e|∂D/∂εᵢ|e⟩/(2ω²) = −∂ln ω/∂εᵢ, where D is the dynamical matrix, and its volume parameter is the mean of γ along x, y and z. The optical modes at Γ are these. Modes within 0.005 THz share their mean. No separate long-range electric term is added to the phonons, so the splitting of longitudinal from transverse optical modes is missing at Γ and rough near it.

| Mode | THz | Mostly | γ xx | γ yy | γ zz | γ volume |
| --- | --- | --- | --- | --- | --- | --- |
| 4 | 0.99 | Sb 81% | 0.76 | 1.08 | 0.59 | 0.81 |
| 5 | 1.02 | Sb 72% | 0.34 | 0.41 | −1.16 | −0.14 |
| 6 | 1.19 | Sb 79% | 1.32 | 1.33 | 0.73 | 1.13 |
| 7 | 1.24 | Sb 80% | 0.36 | 0.84 | 0.41 | 0.54 |
| 8 | 1.35 | Sb 78% | 0.72 | 0.34 | 0.24 | 0.43 |
| 9 | 1.39 | Sb 81% | 1.99 | −0.45 | −0.34 | 0.40 |
| 10 | 1.45 | Sb 78% | −0.48 | 0.01 | −0.51 | −0.33 |
| 11 | 1.51 | Sb 83% | 0.52 | 1.39 | −0.02 | 0.63 |
| 12 | 1.59 | Sb 83% | 1.23 | 0.07 | 0.17 | 0.49 |
| 13 | 1.68 | Sb 82% | 0.99 | −0.45 | 2.05 | 0.86 |
| 14 | 1.73 | Sb 79% | 1.63 | 1.11 | 0.95 | 1.23 |
| 15 | 1.77 | Sb 83% | 1.60 | 0.41 | 1.55 | 1.19 |
| 16 | 1.79 | Sb 77% | 1.16 | 0.70 | 0.57 | 0.81 |
| 17 | 1.91 | Sb 80% | 1.15 | 1.00 | 1.34 | 1.16 |
| 18 | 2.02 | Sb 77% | 0.62 | 1.00 | 1.39 | 1.00 |
| 19 | 2.10 | Sb 66% | 1.14 | 1.67 | −0.03 | 0.93 |
| 20 | 2.13 | Sb 69% | 0.84 | 0.21 | 1.12 | 0.72 |
| 21 | 2.16 | Sb 80% | 0.83 | 0.14 | 1.22 | 0.73 |
| 22 | 2.27 | Sb 84% | 0.26 | 0.40 | 1.25 | 0.64 |
| 23 | 2.30 | Sb 69% | 0.66 | 0.22 | 0.56 | 0.48 |
| 24 | 2.36 | Sb 76% | 0.80 | 0.89 | 1.15 | 0.94 |
| 25 | 2.40 | Sb 78% | 0.56 | 1.25 | 0.01 | 0.61 |
| 26 | 2.44 | Sb 66% | 0.37 | −0.12 | −0.27 | −0.01 |
| 27 | 2.52 | Sb 76% | 0.47 | 0.49 | 0.88 | 0.61 |
| 28 | 2.55 | Sb 68% | 0.69 | 0.57 | 0.44 | 0.57 |
| 29 | 2.58 | Sb 75% | 0.77 | −0.05 | 1.48 | 0.73 |
| 30 | 2.66 | Sb 74% | 1.05 | 1.25 | 1.01 | 1.10 |
| 31 | 2.75 | Sb 67% | 0.38 | 1.18 | 0.95 | 0.84 |
| 32 | 2.84 | Sb 69% | 0.71 | 1.04 | 0.52 | 0.76 |
| 33 | 2.89 | Sb 71% | 0.90 | 1.50 | 0.57 | 0.99 |
| 34 | 2.99 | Sb 78% | 0.34 | 0.29 | 1.02 | 0.55 |
| 35 | 3.11 | Sb 56% | 0.45 | 0.65 | 0.67 | 0.59 |
| 36 | 3.21 | Sb 57% | 0.09 | 0.84 | 1.17 | 0.70 |
| 37 | 3.25 | Sb 63% | 0.70 | 0.48 | 0.66 | 0.62 |
| 38 | 3.29 | Sb 65% | 0.39 | 0.43 | 0.66 | 0.49 |
| 39 | 3.37 | Sb 61% | 0.89 | 0.43 | 1.02 | 0.78 |
| 40 | 3.40 | Sb 59% | 0.70 | 0.52 | 0.65 | 0.62 |
| 41 | 3.43 | Sb 69% | 0.11 | 0.65 | 0.55 | 0.44 |
| 42 | 3.49 | Sb 55% | 0.56 | 1.08 | 1.01 | 0.88 |
| 43 | 3.54 | Sb 62% | 0.55 | 0.50 | 0.92 | 0.66 |
| 44 | 3.58 | Sb 68% | 0.46 | 0.56 | 0.66 | 0.56 |
| 45 | 3.65 | Sb 69% | 0.39 | 0.53 | 0.34 | 0.42 |
| 46 | 3.69 | Sb 70% | 1.04 | 0.43 | 0.79 | 0.76 |
| 47 | 3.76 | Sb 49% | 0.16 | 0.66 | 0.57 | 0.46 |
| 48 | 3.81 | Sb 60% | 0.56 | 0.75 | 0.66 | 0.66 |
| 49 | 3.85 | Sb 58% | 0.32 | 0.50 | 0.83 | 0.55 |
| 50 | 3.90 | Sb 59% | 0.15 | 0.67 | 0.75 | 0.53 |
| 51 | 3.96 | Sb 64% | 0.89 | 0.55 | 0.89 | 0.77 |
| 52 | 3.98 | Sb 64% | 0.61 | 0.41 | 0.81 | 0.61 |
| 53 | 4.11 | Sb 60% | 0.35 | 0.71 | 0.52 | 0.53 |
| 54 | 4.16 | Sb 64% | 0.35 | 0.69 | 0.80 | 0.61 |
| 55 | 4.21 | Sb 66% | 0.30 | 0.72 | 0.56 | 0.53 |
| 56 | 4.26 | Sb 67% | 0.55 | 0.60 | 0.43 | 0.53 |
| 57 | 4.36 | Sb 66% | 0.55 | 0.81 | 1.00 | 0.79 |
| 58 | 4.40 | Sb 58% | 0.44 | 0.53 | 0.62 | 0.53 |
| 59 | 4.41 | Sb 57% | 0.58 | 0.51 | 0.25 | 0.45 |
| 60 | 4.47 | Sb 62% | 0.35 | 0.95 | 1.04 | 0.78 |
| 61 | 4.50 | Sb 58% | 0.68 | 0.53 | 0.67 | 0.62 |
| 62 | 4.61 | Sb 57% | 0.48 | 0.88 | 0.70 | 0.69 |
| 63 | 4.68 | Sb 62% | 0.36 | 0.35 | 0.44 | 0.38 |
| 64 | 4.80 | Sb 65% | 0.36 | 0.65 | 0.77 | 0.60 |
| 65 | 4.82 | Sb 61% | 0.87 | 0.36 | 0.37 | 0.53 |
| 66 | 4.86 | Sb 52% | 0.45 | 0.79 | 0.26 | 0.50 |
| 67 | 4.90 | Sb 61% | 0.35 | 0.94 | 0.33 | 0.54 |
| 68 | 4.97 | Sb 61% | 0.37 | 1.02 | 0.62 | 0.67 |
| 69 | 5.05 | Sb 74% | 0.48 | 0.69 | 0.52 | 0.56 |
| 70 | 5.11 | Sb 66% | 0.21 | 0.78 | 0.38 | 0.45 |
| 71 | 5.14 | Sb 52% | 0.49 | 0.47 | 0.45 | 0.47 |
| 72 | 5.23 | O 48% | 0.55 | 0.83 | 0.62 | 0.67 |
| 73 | 5.31 | Sb 61% | 0.31 | 0.54 | 0.46 | 0.44 |
| 74 | 5.36 | Sb 57% | 0.19 | 0.23 | 0.85 | 0.42 |
| 75 | 5.44 | Sb 52% | 0.52 | 0.30 | 0.91 | 0.58 |
| 76 | 5.50 | Sb 62% | 0.36 | 0.64 | 0.76 | 0.59 |
| 77 | 5.57 | Sb 60% | 0.40 | 0.57 | 0.57 | 0.51 |
| 78 | 5.67 | Sb 60% | 0.66 | 0.72 | 0.87 | 0.75 |
| 79 | 5.75 | Sb 58% | 0.44 | 0.41 | 0.36 | 0.41 |
| 80 | 5.89 | Sb 49% | 0.29 | 0.51 | 0.85 | 0.55 |
| 81 | 5.92 | Sb 55% | 0.26 | 0.54 | 0.32 | 0.37 |
| 82 | 6.00 | Sb 53% | 0.39 | 0.20 | 0.71 | 0.43 |
| 83 | 6.02 | O 46% | 0.24 | 0.16 | 0.51 | 0.30 |
| 84 | 6.13 | Sb 55% | 0.31 | −0.08 | 0.17 | 0.13 |
| 85 | 6.22 | O 52% | 0.36 | 0.49 | 0.43 | 0.43 |
| 86 | 6.33 | Sb 51% | 0.21 | 0.49 | 0.32 | 0.34 |
| 87 | 6.46 | Sb 47% | 0.16 | 0.52 | 0.45 | 0.38 |
| 88 | 6.50 | O 67% | 0.41 | 0.27 | 0.20 | 0.29 |
| 89 | 6.58 | O 57% | 0.28 | 0.20 | 0.09 | 0.19 |
| 90 | 6.59 | O 63% | 0.28 | 0.54 | 0.52 | 0.45 |
| 91 | 6.65 | O 63% | 0.58 | 0.63 | 0.40 | 0.53 |
| 92 | 6.73 | O 56% | 0.18 | 0.54 | 0.45 | 0.39 |
| 93 | 6.77 | O 63% | 0.24 | 0.09 | 0.23 | 0.19 |
| 94 | 6.93 | O 59% | 0.23 | 0.24 | 0.44 | 0.30 |
| 95 | 7.02 | O 59% | 0.45 | 0.32 | 0.38 | 0.39 |
| 96 | 7.13 | O 56% | 0.25 | 0.45 | 0.43 | 0.38 |
| 97 | 7.25 | O 63% | 0.09 | 0.31 | 0.22 | 0.21 |
| 98 | 7.30 | O 59% | 0.33 | 0.40 | 0.34 | 0.36 |
| 99 | 7.44 | O 66% | 0.28 | 0.48 | 0.34 | 0.37 |
| 100 | 7.47 | O 58% | 0.49 | 0.86 | 0.16 | 0.50 |
| 101 | 7.62 | O 70% | 0.19 | 0.63 | 0.17 | 0.33 |
| 102 | 7.70 | O 69% | 0.35 | 0.38 | 0.66 | 0.47 |
| 103 | 7.76 | O 70% | 0.07 | 0.71 | 0.03 | 0.27 |
| 104 | 7.97 | O 73% | 0.56 | 0.43 | 0.47 | 0.49 |
| 105 | 8.00 | O 82% | 0.22 | 0.47 | 0.16 | 0.28 |
| 106 | 8.10 | O 80% | 0.41 | 0.28 | 0.42 | 0.37 |
| 107 | 8.24 | O 74% | 0.24 | 0.76 | 0.41 | 0.47 |
| 108 | 8.30 | O 66% | 0.31 | 0.41 | 0.20 | 0.31 |
| 109 | 8.44 | O 78% | 0.02 | 0.14 | 0.00 | 0.05 |
| 110 | 8.59 | O 81% | 0.37 | 0.13 | 0.70 | 0.40 |
| 111 | 8.72 | O 81% | 0.31 | 0.19 | 0.43 | 0.31 |
| 112 | 9.02 | O 77% | 0.53 | 0.69 | 0.24 | 0.49 |
| 113 | 9.10 | O 80% | 0.14 | 0.42 | 0.18 | 0.25 |
| 114 | 9.17 | O 82% | 0.33 | 0.43 | 0.30 | 0.35 |
| 115 | 9.23 | O 85% | 0.40 | 0.36 | 0.40 | 0.39 |
| 116 | 9.49 | O 82% | 0.24 | 0.72 | −0.23 | 0.25 |
| 117 | 9.60 | O 88% | 0.66 | 0.54 | 0.36 | 0.52 |
| 118 | 9.78 | O 82% | 0.22 | 0.57 | 0.34 | 0.38 |
| 119 | 10.04 | O 84% | 0.38 | 0.65 | 0.33 | 0.45 |
| 120 | 10.09 | O 67% | −0.36 | −0.69 | 0.17 | −0.29 |
| 121 | 10.64 | O 77% | 0.26 | 0.63 | −0.39 | 0.17 |
| 122 | 10.81 | O 79% | 0.20 | 0.72 | −0.03 | 0.30 |
| 123 | 11.02 | O 83% | 0.41 | 0.48 | 0.41 | 0.43 |
| 124 | 11.12 | O 82% | 0.09 | 0.62 | 0.13 | 0.28 |
| 125 | 11.30 | O 84% | 0.05 | 0.73 | 0.10 | 0.29 |
| 126 | 11.42 | O 85% | 0.25 | 0.95 | −0.09 | 0.37 |
| 127 | 11.68 | O 83% | 0.45 | 0.54 | 0.33 | 0.44 |
| 128 | 11.80 | O 82% | 0.21 | 0.65 | 0.17 | 0.34 |
| 129 | 11.96 | O 81% | 0.29 | 0.52 | 0.20 | 0.34 |
| 130 | 12.13 | O 83% | 0.35 | 0.33 | 0.34 | 0.34 |
| 131 | 12.26 | O 81% | 0.39 | 0.76 | 0.28 | 0.48 |
| 132 | 12.45 | O 83% | 0.55 | 0.67 | 0.22 | 0.48 |
| 133 | 12.50 | O 83% | 0.01 | 0.13 | −0.20 | −0.02 |
| 134 | 12.57 | O 84% | 0.26 | 0.45 | 0.41 | 0.37 |
| 135 | 12.62 | O 84% | 0.55 | 0.71 | 0.34 | 0.53 |
| 136 | 12.97 | O 82% | 0.38 | 0.56 | 0.45 | 0.46 |
| 137 | 13.09 | O 88% | 0.22 | 0.51 | 0.03 | 0.25 |
| 138 | 13.19 | O 91% | 0.50 | 0.90 | 0.16 | 0.52 |
| 139 | 13.48 | O 86% | 0.45 | 0.40 | 0.19 | 0.35 |
| 140 | 13.54 | O 87% | 0.32 | 0.34 | 0.19 | 0.28 |
| 141 | 13.68 | O 88% | 0.51 | 0.61 | 0.42 | 0.52 |
| 142 | 13.77 | O 88% | 0.44 | −0.21 | 0.70 | 0.31 |
| 143 | 14.07 | O 91% | 0.48 | 0.69 | 0.23 | 0.46 |
| 144 | 14.15 | O 91% | 0.17 | 0.48 | 0.24 | 0.30 |
| 145 | 14.28 | O 90% | 0.34 | 0.53 | 0.06 | 0.31 |
| 146 | 14.42 | O 90% | 0.44 | 0.59 | 0.04 | 0.36 |
| 147 | 14.55 | O 91% | 0.54 | 0.42 | −0.01 | 0.32 |
| 148 | 14.82 | O 95% | 0.25 | 0.32 | 0.73 | 0.43 |
| 149 | 14.99 | O 87% | 0.46 | 0.37 | 0.18 | 0.34 |
| 150 | 15.14 | O 92% | 0.37 | 0.24 | 0.17 | 0.26 |
| 151 | 15.37 | O 90% | 0.23 | 0.30 | 0.17 | 0.23 |
| 152 | 15.72 | O 94% | 0.42 | 0.78 | 0.10 | 0.43 |
| 153 | 15.87 | O 92% | 0.30 | 0.58 | 0.29 | 0.39 |
| 154 | 16.22 | O 92% | 0.24 | 0.27 | 0.52 | 0.34 |
| 155 | 16.51 | O 94% | −0.07 | 0.38 | 0.25 | 0.18 |
| 156 | 17.01 | O 93% | 0.22 | 0.03 | 0.47 | 0.24 |
| 157 | 17.16 | O 94% | 0.30 | 0.21 | −0.13 | 0.12 |
| 158 | 17.61 | O 94% | 0.13 | 0.02 | 0.18 | 0.11 |
| 159 | 17.76 | O 93% | 0.76 | 0.05 | 0.09 | 0.30 |
| 160 | 17.93 | O 93% | 0.66 | 0.13 | 0.05 | 0.28 |
| 161 | 18.00 | O 93% | 0.32 | 0.10 | −0.21 | 0.07 |
| 162 | 18.19 | O 93% | 0.53 | 0.03 | 0.12 | 0.23 |
| 163 | 18.23 | O 95% | 0.31 | 0.29 | −0.20 | 0.13 |
| 164 | 18.53 | O 94% | 0.20 | 0.27 | 0.04 | 0.17 |
| 165 | 18.79 | O 94% | 0.47 | 0.15 | −0.04 | 0.19 |
| 166 | 19.04 | O 95% | 0.40 | 0.18 | −0.12 | 0.16 |
| 167 | 19.32 | O 95% | 0.37 | 0.11 | 0.13 | 0.20 |
| 168 | 19.39 | O 95% | 0.55 | 0.16 | 0.05 | 0.25 |
| 169 | 19.56 | O 95% | 0.25 | 0.19 | 0.32 | 0.25 |
| 170 | 19.81 | O 94% | 0.46 | −0.01 | 0.00 | 0.15 |
| 171 | 19.93 | O 94% | 0.22 | 0.14 | −0.07 | 0.09 |
| 172 | 20.22 | O 94% | 0.41 | −0.07 | −0.07 | 0.09 |
| 173 | 20.41 | O 94% | 0.31 | −0.05 | −0.16 | 0.04 |
| 174 | 20.62 | O 95% | 0.33 | 0.07 | 0.01 | 0.14 |
| 175 | 20.84 | O 95% | 0.39 | −0.06 | −0.20 | 0.04 |
| 176 | 20.86 | O 95% | 0.42 | 0.03 | −0.12 | 0.11 |
| 177 | 21.18 | O 95% | 0.44 | −0.06 | 0.00 | 0.13 |
| 178 | 21.49 | O 94% | 0.32 | 0.00 | −0.15 | 0.06 |
| 179 | 21.61 | O 94% | 0.10 | 0.04 | −0.14 | 0.00 |
| 180 | 21.84 | O 95% | 0.24 | −0.04 | −0.08 | 0.04 |
| 181 | 22.16 | O 95% | 0.50 | 0.31 | −0.07 | 0.25 |
| 182 | 22.28 | O 95% | 0.17 | −0.01 | −0.15 | 0.00 |
| 183 | 22.43 | O 95% | 0.37 | 0.01 | −0.14 | 0.08 |
| 184 | 22.61 | O 94% | 0.22 | −0.02 | −0.21 | 0.00 |
| 185 | 22.81 | O 95% | 0.81 | 0.15 | 0.13 | 0.36 |
| 186 | 22.91 | O 95% | 0.01 | −0.03 | −0.15 | −0.06 |
| 187 | 23.12 | O 94% | 0.52 | 0.11 | 0.16 | 0.26 |
| 188 | 23.63 | O 95% | −0.09 | −0.08 | 0.01 | −0.05 |
| 189 | 23.67 | O 95% | 0.18 | −0.19 | −0.19 | −0.07 |
| 190 | 24.11 | O 93% | 0.12 | 0.32 | 0.31 | 0.25 |
| 191 | 24.35 | O 95% | 0.32 | 0.01 | −0.32 | 0.00 |
| 192 | 24.97 | O 95% | 0.07 | 0.17 | −0.21 | 0.01 |

Over the whole mesh, with the branches numbered by frequency at each wave vector:

| Branch | Range (THz) | Mean γ | Its standard deviation | Heat capacity at 300 K (k) | Mostly |
| --- | --- | --- | --- | --- | --- |
| 1 | 0.09i to 0.93 | 1.33 | 0.84 | 0.990 | Sb 81% |
| 2 | 0.29 to 1.05 | 1.30 | 0.44 | 0.999 | Sb 81% |
| 3 | 0.36 to 1.11 | 1.13 | 0.42 | 0.998 | Sb 81% |
| 4 | 0.89 to 1.19 | 0.84 | 0.41 | 0.998 | Sb 79% |
| 5 | 1.02 to 1.26 | 0.66 | 0.45 | 0.997 | Sb 78% |
| 6 | 1.12 to 1.30 | 0.64 | 0.53 | 0.997 | Sb 78% |
| 7 | 1.22 to 1.37 | 0.77 | 0.39 | 0.996 | Sb 78% |
| 8 | 1.29 to 1.44 | 0.84 | 0.36 | 0.996 | Sb 79% |
| 9 | 1.36 to 1.51 | 0.83 | 0.35 | 0.996 | Sb 79% |
| 10 | 1.43 to 1.57 | 0.86 | 0.31 | 0.995 | Sb 80% |
| 11 | 1.47 to 1.60 | 0.85 | 0.28 | 0.995 | Sb 80% |
| 12 | 1.54 to 1.66 | 0.87 | 0.33 | 0.995 | Sb 80% |
| 13 | 1.58 to 1.71 | 0.81 | 0.36 | 0.994 | Sb 80% |
| 14 | 1.63 to 1.76 | 0.85 | 0.23 | 0.994 | Sb 80% |
| 15 | 1.68 to 1.85 | 0.96 | 0.24 | 0.993 | Sb 80% |
| 16 | 1.74 to 1.88 | 0.96 | 0.23 | 0.993 | Sb 78% |
| 17 | 1.84 to 1.94 | 1.04 | 0.21 | 0.992 | Sb 78% |
| 18 | 1.91 to 2.03 | 0.97 | 0.20 | 0.992 | Sb 78% |
| 19 | 1.97 to 2.11 | 1.00 | 0.17 | 0.991 | Sb 78% |
| 20 | 2.03 to 2.18 | 1.03 | 0.21 | 0.991 | Sb 76% |
| 21 | 2.09 to 2.24 | 0.86 | 0.19 | 0.990 | Sb 76% |
| 22 | 2.17 to 2.31 | 0.82 | 0.20 | 0.989 | Sb 72% |
| 23 | 2.25 to 2.36 | 0.74 | 0.19 | 0.989 | Sb 72% |
| 24 | 2.32 to 2.41 | 0.77 | 0.21 | 0.988 | Sb 74% |
| 25 | 2.37 to 2.47 | 0.64 | 0.20 | 0.988 | Sb 73% |
| 26 | 2.42 to 2.52 | 0.61 | 0.23 | 0.987 | Sb 73% |
| 27 | 2.47 to 2.58 | 0.67 | 0.18 | 0.987 | Sb 73% |
| 28 | 2.52 to 2.64 | 0.63 | 0.15 | 0.986 | Sb 71% |
| 29 | 2.58 to 2.70 | 0.67 | 0.13 | 0.985 | Sb 71% |
| 30 | 2.64 to 2.78 | 0.72 | 0.14 | 0.984 | Sb 72% |
| 31 | 2.70 to 2.84 | 0.72 | 0.14 | 0.984 | Sb 71% |
| 32 | 2.78 to 2.90 | 0.73 | 0.14 | 0.983 | Sb 72% |
| 33 | 2.85 to 2.96 | 0.75 | 0.17 | 0.982 | Sb 73% |
| 34 | 2.92 to 3.03 | 0.75 | 0.13 | 0.981 | Sb 73% |
| 35 | 2.99 to 3.15 | 0.61 | 0.12 | 0.980 | Sb 65% |
| 36 | 3.08 to 3.21 | 0.60 | 0.10 | 0.979 | Sb 63% |
| 37 | 3.11 to 3.26 | 0.62 | 0.09 | 0.979 | Sb 63% |
| 38 | 3.20 to 3.32 | 0.61 | 0.09 | 0.978 | Sb 62% |
| 39 | 3.26 to 3.37 | 0.64 | 0.10 | 0.977 | Sb 61% |
| 40 | 3.31 to 3.41 | 0.60 | 0.10 | 0.976 | Sb 63% |
| 41 | 3.37 to 3.49 | 0.64 | 0.11 | 0.975 | Sb 62% |
| 42 | 3.44 to 3.52 | 0.63 | 0.10 | 0.975 | Sb 61% |
| 43 | 3.49 to 3.59 | 0.62 | 0.10 | 0.974 | Sb 61% |
| 44 | 3.56 to 3.63 | 0.58 | 0.08 | 0.973 | Sb 62% |
| 45 | 3.59 to 3.68 | 0.56 | 0.11 | 0.972 | Sb 61% |
| 46 | 3.65 to 3.73 | 0.56 | 0.10 | 0.971 | Sb 60% |
| 47 | 3.70 to 3.79 | 0.55 | 0.08 | 0.971 | Sb 62% |
| 48 | 3.75 to 3.84 | 0.58 | 0.08 | 0.970 | Sb 61% |
| 49 | 3.81 to 3.90 | 0.60 | 0.07 | 0.969 | Sb 62% |
| 50 | 3.85 to 3.96 | 0.60 | 0.09 | 0.968 | Sb 62% |
| 51 | 3.92 to 4.01 | 0.61 | 0.12 | 0.967 | Sb 63% |
| 52 | 3.96 to 4.07 | 0.63 | 0.10 | 0.966 | Sb 63% |
| 53 | 4.02 to 4.14 | 0.57 | 0.09 | 0.965 | Sb 62% |
| 54 | 4.09 to 4.20 | 0.57 | 0.10 | 0.964 | Sb 62% |
| 55 | 4.15 to 4.28 | 0.61 | 0.08 | 0.963 | Sb 60% |
| 56 | 4.25 to 4.32 | 0.64 | 0.08 | 0.962 | Sb 61% |
| 57 | 4.28 to 4.37 | 0.70 | 0.09 | 0.961 | Sb 61% |
| 58 | 4.34 to 4.43 | 0.64 | 0.09 | 0.960 | Sb 60% |
| 59 | 4.41 to 4.50 | 0.65 | 0.09 | 0.959 | Sb 62% |
| 60 | 4.46 to 4.58 | 0.65 | 0.09 | 0.958 | Sb 63% |
| 61 | 4.51 to 4.63 | 0.62 | 0.11 | 0.957 | Sb 61% |
| 62 | 4.56 to 4.67 | 0.64 | 0.10 | 0.956 | Sb 62% |
| 63 | 4.64 to 4.73 | 0.56 | 0.10 | 0.954 | Sb 62% |
| 64 | 4.70 to 4.81 | 0.57 | 0.08 | 0.953 | Sb 62% |
| 65 | 4.75 to 4.87 | 0.50 | 0.07 | 0.952 | Sb 60% |
| 66 | 4.83 to 4.93 | 0.49 | 0.09 | 0.951 | Sb 62% |
| 67 | 4.88 to 4.98 | 0.58 | 0.06 | 0.950 | Sb 60% |
| 68 | 4.95 to 5.03 | 0.57 | 0.07 | 0.949 | Sb 62% |
| 69 | 5.01 to 5.10 | 0.48 | 0.07 | 0.947 | Sb 63% |
| 70 | 5.06 to 5.14 | 0.49 | 0.06 | 0.946 | Sb 60% |
| 71 | 5.11 to 5.22 | 0.49 | 0.09 | 0.945 | Sb 56% |
| 72 | 5.17 to 5.25 | 0.51 | 0.09 | 0.944 | Sb 56% |
| 73 | 5.25 to 5.37 | 0.48 | 0.07 | 0.942 | Sb 57% |
| 74 | 5.32 to 5.44 | 0.48 | 0.08 | 0.941 | Sb 52% |
| 75 | 5.41 to 5.50 | 0.54 | 0.06 | 0.939 | Sb 55% |
| 76 | 5.46 to 5.57 | 0.56 | 0.05 | 0.938 | Sb 56% |
| 77 | 5.54 to 5.64 | 0.51 | 0.07 | 0.936 | Sb 58% |
| 78 | 5.61 to 5.76 | 0.52 | 0.09 | 0.934 | Sb 59% |
| 79 | 5.74 to 5.81 | 0.52 | 0.07 | 0.932 | Sb 57% |
| 80 | 5.78 to 5.89 | 0.50 | 0.06 | 0.930 | Sb 54% |
| 81 | 5.85 to 5.93 | 0.52 | 0.08 | 0.929 | Sb 52% |
| 82 | 5.89 to 6.06 | 0.41 | 0.05 | 0.927 | Sb 51% |
| 83 | 6.01 to 6.12 | 0.35 | 0.06 | 0.925 | Sb 50% |
| 84 | 6.09 to 6.24 | 0.31 | 0.06 | 0.923 | Sb 51% |
| 85 | 6.19 to 6.30 | 0.31 | 0.06 | 0.921 | Sb 49% |
| 86 | 6.26 to 6.42 | 0.35 | 0.05 | 0.919 | O 48% |
| 87 | 6.36 to 6.48 | 0.39 | 0.06 | 0.917 | O 52% |
| 88 | 6.45 to 6.56 | 0.36 | 0.07 | 0.914 | O 57% |
| 89 | 6.55 to 6.65 | 0.35 | 0.06 | 0.912 | O 58% |
| 90 | 6.60 to 6.72 | 0.36 | 0.07 | 0.911 | O 60% |
| 91 | 6.65 to 6.78 | 0.35 | 0.08 | 0.909 | O 60% |
| 92 | 6.73 to 6.87 | 0.33 | 0.06 | 0.907 | O 58% |
| 93 | 6.79 to 6.91 | 0.33 | 0.07 | 0.905 | O 60% |
| 94 | 6.93 to 7.04 | 0.33 | 0.05 | 0.902 | O 63% |
| 95 | 7.00 to 7.11 | 0.35 | 0.05 | 0.900 | O 61% |
| 96 | 7.07 to 7.20 | 0.36 | 0.08 | 0.898 | O 61% |
| 97 | 7.21 to 7.31 | 0.35 | 0.06 | 0.895 | O 62% |
| 98 | 7.28 to 7.39 | 0.34 | 0.05 | 0.893 | O 64% |
| 99 | 7.36 to 7.49 | 0.40 | 0.06 | 0.890 | O 65% |
| 100 | 7.45 to 7.56 | 0.41 | 0.06 | 0.888 | O 64% |
| 101 | 7.55 to 7.66 | 0.40 | 0.05 | 0.885 | O 65% |
| 102 | 7.64 to 7.76 | 0.38 | 0.05 | 0.882 | O 68% |
| 103 | 7.74 to 7.89 | 0.33 | 0.05 | 0.880 | O 73% |
| 104 | 7.87 to 8.00 | 0.36 | 0.05 | 0.876 | O 74% |
| 105 | 7.94 to 8.04 | 0.37 | 0.11 | 0.874 | O 76% |
| 106 | 8.04 to 8.19 | 0.26 | 0.12 | 0.871 | O 74% |
| 107 | 8.12 to 8.31 | 0.32 | 0.08 | 0.867 | O 74% |
| 108 | 8.28 to 8.39 | 0.40 | 0.05 | 0.864 | O 76% |
| 109 | 8.40 to 8.52 | 0.35 | 0.07 | 0.860 | O 77% |
| 110 | 8.57 to 8.69 | 0.44 | 0.03 | 0.855 | O 81% |
| 111 | 8.73 to 8.89 | 0.36 | 0.05 | 0.849 | O 82% |
| 112 | 8.89 to 9.07 | 0.41 | 0.06 | 0.844 | O 82% |
| 113 | 9.00 to 9.13 | 0.34 | 0.05 | 0.842 | O 79% |
| 114 | 9.06 to 9.20 | 0.35 | 0.07 | 0.839 | O 80% |
| 115 | 9.21 to 9.38 | 0.35 | 0.04 | 0.835 | O 82% |
| 116 | 9.46 to 9.57 | 0.25 | 0.06 | 0.828 | O 81% |
| 117 | 9.60 to 9.76 | 0.41 | 0.09 | 0.822 | O 85% |
| 118 | 9.77 to 9.88 | 0.27 | 0.10 | 0.817 | O 81% |
| 119 | 9.91 to 10.12 | 0.26 | 0.19 | 0.810 | O 81% |
| 120 | 10.10 to 10.30 | 0.03 | 0.18 | 0.805 | O 76% |
| 121 | 10.55 to 10.78 | 0.22 | 0.03 | 0.790 | O 78% |
| 122 | 10.74 to 10.86 | 0.31 | 0.04 | 0.784 | O 79% |
| 123 | 10.99 to 11.16 | 0.37 | 0.08 | 0.774 | O 83% |
| 124 | 11.12 to 11.30 | 0.28 | 0.08 | 0.770 | O 83% |
| 125 | 11.22 to 11.40 | 0.33 | 0.05 | 0.766 | O 82% |
| 126 | 11.37 to 11.64 | 0.38 | 0.04 | 0.761 | O 85% |
| 127 | 11.60 to 11.85 | 0.40 | 0.03 | 0.752 | O 84% |
| 128 | 11.77 to 11.94 | 0.38 | 0.03 | 0.748 | O 83% |
| 129 | 11.96 to 12.06 | 0.36 | 0.04 | 0.742 | O 82% |
| 130 | 12.05 to 12.19 | 0.37 | 0.02 | 0.737 | O 82% |
| 131 | 12.23 to 12.38 | 0.41 | 0.04 | 0.731 | O 82% |
| 132 | 12.37 to 12.48 | 0.47 | 0.06 | 0.727 | O 82% |
| 133 | 12.43 to 12.62 | 0.32 | 0.08 | 0.723 | O 84% |
| 134 | 12.58 to 12.74 | 0.46 | 0.11 | 0.718 | O 84% |
| 135 | 12.65 to 12.90 | 0.41 | 0.07 | 0.714 | O 83% |
| 136 | 12.82 to 13.11 | 0.39 | 0.05 | 0.709 | O 84% |
| 137 | 13.10 to 13.21 | 0.32 | 0.07 | 0.700 | O 89% |
| 138 | 13.20 to 13.38 | 0.40 | 0.10 | 0.695 | O 89% |
| 139 | 13.37 to 13.56 | 0.38 | 0.06 | 0.689 | O 88% |
| 140 | 13.53 to 13.65 | 0.32 | 0.04 | 0.684 | O 87% |
| 141 | 13.64 to 13.82 | 0.35 | 0.06 | 0.680 | O 87% |
| 142 | 13.77 to 13.98 | 0.44 | 0.05 | 0.674 | O 89% |
| 143 | 14.01 to 14.10 | 0.41 | 0.04 | 0.667 | O 91% |
| 144 | 14.11 to 14.22 | 0.36 | 0.06 | 0.663 | O 90% |
| 145 | 14.23 to 14.32 | 0.26 | 0.06 | 0.659 | O 90% |
| 146 | 14.39 to 14.54 | 0.38 | 0.04 | 0.652 | O 90% |
| 147 | 14.54 to 14.74 | 0.40 | 0.05 | 0.645 | O 92% |
| 148 | 14.83 to 15.03 | 0.38 | 0.04 | 0.634 | O 91% |
| 149 | 14.97 to 15.15 | 0.35 | 0.04 | 0.631 | O 89% |
| 150 | 15.07 to 15.34 | 0.27 | 0.04 | 0.626 | O 92% |
| 151 | 15.29 to 15.55 | 0.26 | 0.04 | 0.617 | O 91% |
| 152 | 15.74 to 15.88 | 0.41 | 0.04 | 0.602 | O 93% |
| 153 | 15.85 to 16.01 | 0.38 | 0.03 | 0.598 | O 92% |
| 154 | 16.07 to 16.36 | 0.29 | 0.03 | 0.588 | O 92% |
| 155 | 16.48 to 16.68 | 0.19 | 0.03 | 0.575 | O 93% |
| 156 | 16.82 to 17.10 | 0.19 | 0.04 | 0.562 | O 93% |
| 157 | 17.17 to 17.46 | 0.14 | 0.03 | 0.548 | O 94% |
| 158 | 17.46 to 17.82 | 0.16 | 0.04 | 0.534 | O 93% |
| 159 | 17.74 to 18.03 | 0.22 | 0.06 | 0.528 | O 93% |
| 160 | 17.93 to 18.15 | 0.24 | 0.04 | 0.522 | O 94% |
| 161 | 18.03 to 18.30 | 0.16 | 0.05 | 0.516 | O 94% |
| 162 | 18.20 to 18.37 | 0.18 | 0.03 | 0.512 | O 94% |
| 163 | 18.27 to 18.58 | 0.15 | 0.04 | 0.507 | O 94% |
| 164 | 18.47 to 18.77 | 0.21 | 0.03 | 0.501 | O 94% |
| 165 | 18.72 to 19.08 | 0.21 | 0.05 | 0.491 | O 94% |
| 166 | 19.04 to 19.23 | 0.19 | 0.05 | 0.483 | O 95% |
| 167 | 19.20 to 19.41 | 0.24 | 0.03 | 0.478 | O 95% |
| 168 | 19.37 to 19.51 | 0.22 | 0.04 | 0.472 | O 95% |
| 169 | 19.49 to 19.67 | 0.19 | 0.06 | 0.468 | O 95% |
| 170 | 19.68 to 19.94 | 0.15 | 0.03 | 0.461 | O 94% |
| 171 | 19.85 to 20.15 | 0.12 | 0.03 | 0.454 | O 94% |
| 172 | 20.09 to 20.41 | 0.11 | 0.03 | 0.444 | O 94% |
| 173 | 20.42 to 20.67 | 0.09 | 0.03 | 0.435 | O 94% |
| 174 | 20.56 to 20.82 | 0.11 | 0.03 | 0.431 | O 94% |
| 175 | 20.81 to 21.07 | 0.07 | 0.04 | 0.423 | O 95% |
| 176 | 20.94 to 21.31 | 0.10 | 0.04 | 0.416 | O 95% |
| 177 | 21.17 to 21.46 | 0.05 | 0.04 | 0.410 | O 94% |
| 178 | 21.42 to 21.60 | 0.04 | 0.04 | 0.404 | O 94% |
| 179 | 21.59 to 21.88 | 0.04 | 0.03 | 0.399 | O 94% |
| 180 | 21.83 to 22.11 | 0.10 | 0.05 | 0.391 | O 94% |
| 181 | 22.08 to 22.22 | 0.14 | 0.07 | 0.385 | O 95% |
| 182 | 22.25 to 22.38 | 0.04 | 0.03 | 0.380 | O 95% |
| 183 | 22.39 to 22.76 | 0.04 | 0.02 | 0.373 | O 94% |
| 184 | 22.62 to 22.87 | 0.13 | 0.12 | 0.367 | O 95% |
| 185 | 22.82 to 23.01 | 0.22 | 0.11 | 0.361 | O 95% |
| 186 | 22.91 to 23.17 | 0.07 | 0.08 | 0.358 | O 94% |
| 187 | 23.13 to 23.47 | 0.14 | 0.08 | 0.351 | O 94% |
| 188 | 23.52 to 23.72 | −0.06 | 0.03 | 0.342 | O 95% |
| 189 | 23.67 to 23.93 | −0.03 | 0.03 | 0.337 | O 94% |
| 190 | 24.07 to 24.22 | 0.20 | 0.04 | 0.327 | O 93% |
| 191 | 24.25 to 24.47 | 0.05 | 0.03 | 0.322 | O 94% |
| 192 | 24.89 to 25.08 | 0.01 | 0.00 | 0.305 | O 94% |

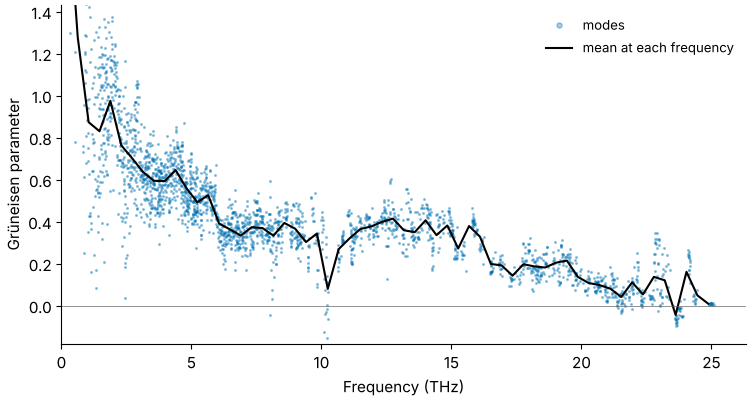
The volume Grüneisen parameters of 2,500 modes of S4 picked at random from the mesh, of which 21 lie outside the plot. A positive one softens as the crystal swells. Modes with a negative one hold 1.3% of the heat capacity at 300 K.

#### Expansion to first order

Warming at a fixed cell builds up a thermal pressure, positive in compression, whose slope with temperature is Σ c·γᵢ/V over the modes, where c is a mode's heat capacity. Letting the cell yield turns that into α = S·Σ c·γ/V. At 300 K, Cv = 2.3940 k per atom and V = 16.790 Å³ per atom, so Cv/V = 1.9686 MPa/K.

| Direction | γ, weighted by heat capacity | Thermal pressure's slope (MPa/K) | α (10⁻⁶/K) |
| --- | --- | --- | --- |
| xx | 0.494 | 0.972 | 10.78 |
| yy | 0.537 | 1.058 | 12.09 |
| zz | 0.473 | 0.930 | 16.71 |
| yz | −0.014 | −0.027 | 8.02 |
| xz | 0.025 | 0.048 | 13.90 |
| xy | −0.071 | −0.140 | −8.10 |

The first three add up to a volume coefficient of 39.6×10⁻⁶/K, and the shears are engineering strains. The tensor's principal values are 2.8, 15.3, 21.5×10⁻⁶/K. Zero-point motion alone swells the static cell by 0.56% in volume. The heat capacity at constant pressure adds T·V·α·C·α, which is 0.0147 k per atom at 300 K.

| T (K) | γ = αBV/Cv | α along a (10⁻⁶/K) | along b | along c | α volume | Volume over the static one (%) | Cp (J/(K mol of atoms)) |
| --- | --- | --- | --- | --- | --- | --- | --- |
| 30 | 0.894 | 3.33 | 1.89 | 5.80 | 9.24 | 0.568 | 2.573 |
| 40 | 0.838 | 4.31 | 2.82 | 8.47 | 13.27 | 0.579 | 3.941 |
| 50 | 0.794 | 5.09 | 3.65 | 10.80 | 16.81 | 0.594 | 5.272 |
| 75 | 0.715 | 6.48 | 5.32 | 14.98 | 23.53 | 0.645 | 8.202 |
| 100 | 0.661 | 7.41 | 6.55 | 17.42 | 28.00 | 0.710 | 10.556 |
| 125 | 0.622 | 8.10 | 7.49 | 18.84 | 31.12 | 0.784 | 12.486 |
| 150 | 0.591 | 8.67 | 8.24 | 19.69 | 33.41 | 0.865 | 14.114 |
| 200 | 0.546 | 9.58 | 9.32 | 20.55 | 36.47 | 1.040 | 16.704 |
| 250 | 0.515 | 10.27 | 10.03 | 20.90 | 38.36 | 1.227 | 18.617 |
| 300 | 0.495 | 10.79 | 10.51 | 21.05 | 39.59 | 1.423 | 20.028 |
| 350 | 0.481 | 11.17 | 10.84 | 21.12 | 40.42 | 1.623 | 21.074 |
| 400 | 0.471 | 11.46 | 11.07 | 21.15 | 41.00 | 1.826 | 21.859 |
| 450 | 0.463 | 11.69 | 11.25 | 21.16 | 41.43 | 2.032 | 22.460 |
| 500 | 0.458 | 11.86 | 11.38 | 21.17 | 41.74 | 2.240 | 22.927 |
| 600 | 0.450 | 12.10 | 11.55 | 21.17 | 42.17 | 2.660 | 23.597 |
| 700 | 0.445 | 12.25 | 11.67 | 21.17 | 42.44 | 3.083 | 24.047 |
| 800 | 0.442 | 12.36 | 11.74 | 21.16 | 42.62 | 3.509 | 24.367 |
| 900 | 0.440 | 12.44 | 11.79 | 21.16 | 42.75 | 3.936 | 24.608 |
| 1000 | 0.438 | 12.49 | 11.83 | 21.16 | 42.84 | 4.363 | 24.797 |

Under 30 K the mesh is too coarse for the few modes that count.

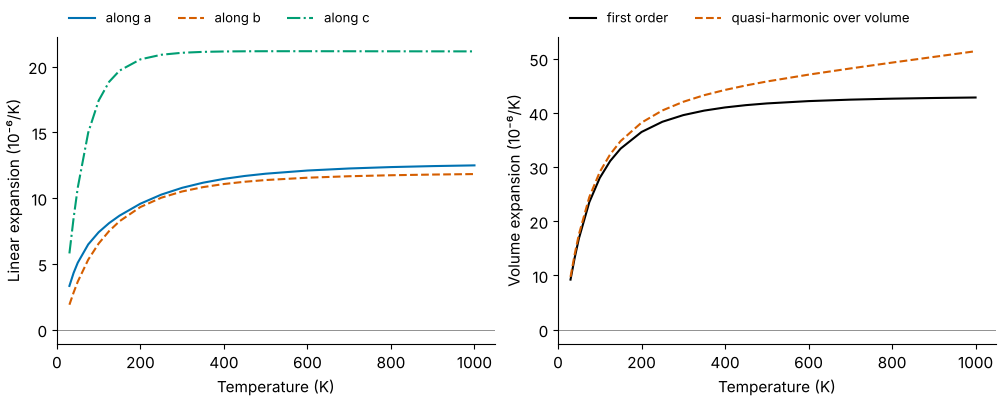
The coefficients of thermal expansion of S4, along the conventional cell's axes to first order (left) and of its volume (right). The quasi-harmonic curve ends where its least free energy leaves the volumes in the fit, or at 1,000 K.

#### The quasi-harmonic approximation over volume

At each of these volumes the cell's shape and the atoms were relaxed in the static potential, and the phonons were calculated again. Energies are in meV per atom, the static one being measured from the static minimum.

| Change (%) | Volume (Å³/atom) | Static energy | Static pressure (GPa) | Lowest mode (THz) | Mean (THz) | Phonons' free energy at 0 K | 300 K | 600 K | 900 K | In the fit |
| --- | --- | --- | --- | --- | --- | --- | --- | --- | --- | --- |
| −3.5 | 16.202 | 1.70 | 0.961 | 0.15 | 9.519 | 59.05 | 19.52 | −84.13 | −225.12 | yes |
| −2.0 | 16.454 | 0.54 | 0.525 | 0.09 | 9.483 | 58.83 | 18.95 | −85.19 | −226.69 | yes |
| −1.0 | 16.622 | 0.13 | 0.254 | 0.06i | 9.459 | 58.68 | 18.57 | −85.91 | −227.75 | yes |
| 0.0 | 16.790 | 0.00 | 0.000 | 0.09i | 9.435 | 58.53 | 18.19 | −86.61 | −228.78 | yes |
| 1.0 | 16.958 | 0.13 | −0.238 | 0.14i | 9.413 | 58.39 | 17.84 | −87.26 | −229.76 | yes |
| 2.0 | 17.126 | 0.49 | −0.457 | 0.15i | 9.391 | 58.26 | 17.51 | −87.88 | −230.68 | yes |
| 3.5 | 17.378 | 1.45 | −0.759 | 0.19i | 9.358 | 58.06 | 16.96 | −88.93 | −232.22 | yes |
| 5.0 | 17.629 | 2.86 | −1.023 | 0.20i | 9.328 | 57.87 | 16.43 | −89.92 | −233.69 | yes |
| 7.0 | 17.965 | 5.33 | −1.329 | 0.23i | 9.291 | 57.63 | 15.76 | −91.18 | −235.57 | yes |
| 9.5 | 18.385 | 9.25 | −1.649 | 0.25i | 9.250 | 57.38 | 15.00 | −92.64 | −237.73 | yes |

Modes that are imaginary or under 0.1 THz are left out of the sums, and take their entropy with them. So the fit uses the longest run of volumes round the static one in which a real lowest mode keeps a third of its frequency, the share that is left out changes by under 0.05%, the cell relaxed, and the results lie on smooth curves.

The static energy is fitted by a third-order Birch–Murnaghan curve, which gives the calculated pressures within 0.02 GPa, and the phonons' free energy by a parabola, which misses it at 300 K by at most 0.029 meV per atom. Their sum F is least at the equilibrium volume. There B = V·∂²F/∂V², α = (∂s/∂V)/B with s the entropy, and Cp = Cv + T·V·B·α².

| T (K) | Volume (Å³/atom) | B (GPa) | α volume (10⁻⁶/K) | The same to first order | Cp (J/(K mol of atoms)) |
| --- | --- | --- | --- | --- | --- |
| 0 | 16.8811 | 24.1 | 0.0 | 0.0 | 0.000 |
| 50 | 16.8877 | 24.0 | 17.6 | 16.8 | 5.294 |
| 75 | 16.8964 | 23.9 | 24.5 | 23.5 | 8.226 |
| 100 | 16.9078 | 23.8 | 29.1 | 28.0 | 10.580 |
| 125 | 16.9209 | 23.7 | 32.4 | 31.1 | 12.511 |
| 150 | 16.9351 | 23.6 | 34.8 | 33.4 | 14.138 |
| 200 | 16.9662 | 23.3 | 38.2 | 36.5 | 16.728 |
| 250 | 17.0001 | 23.1 | 40.5 | 38.4 | 18.640 |
| 300 | 17.0350 | 22.8 | 42.0 | 39.6 | 20.050 |
| 350 | 17.0715 | 22.6 | 43.3 | 40.4 | 21.096 |
| 400 | 17.1087 | 22.3 | 44.2 | 41.0 | 21.882 |
| 450 | 17.1468 | 22.0 | 45.1 | 41.4 | 22.484 |
| 500 | 17.1861 | 21.8 | 45.8 | 41.7 | 22.952 |
| 600 | 17.2658 | 21.3 | 47.1 | 42.2 | 23.626 |
| 700 | 17.3482 | 20.7 | 48.2 | 42.4 | 24.082 |
| 800 | 17.4333 | 20.2 | 49.3 | 42.6 | 24.412 |
| 900 | 17.5201 | 19.7 | 50.3 | 42.7 | 24.663 |
| 1000 | 17.6096 | 19.2 | 51.4 | 42.8 | 24.865 |

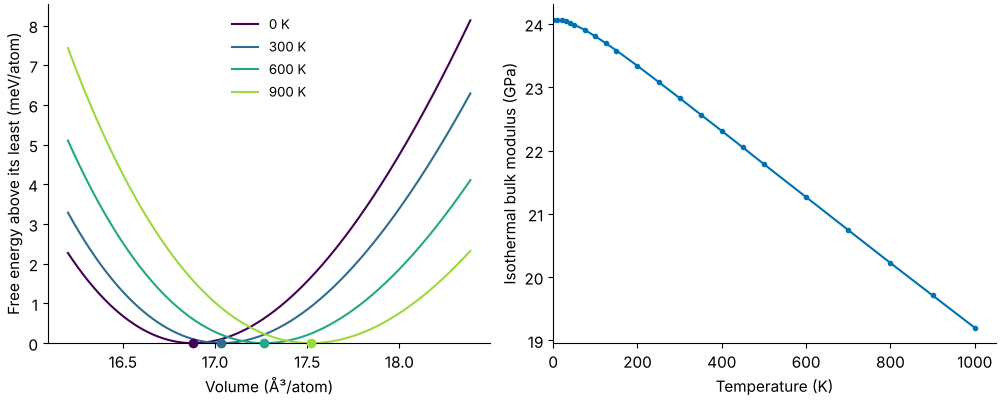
The fitted quasi-harmonic free energy of S4 against volume, each curve measured from its own lowest value, with a dot on each minimum that lies inside the range (left). The bulk modulus is the curvature at the minimum (right).

#### Error bars

The first-order calculation was repeated with a supercell of 1088 atoms, a mesh of 6×6×4 and strains of ±1.0%. Its lowest mode is 0.08i THz. At 300 K the two runs give the following.

| Run | α along a (10⁻⁶/K) | along b | along c | α volume | γ = αBV/Cv | Static B (GPa) | Cp (J/(K mol of atoms)) | Entropy (J/(K mol of atoms)) |
| --- | --- | --- | --- | --- | --- | --- | --- | --- |
| Main | 10.79 | 10.51 | 21.05 | 39.59 | 0.49 | 24.61 | 20.03 | 25.46 |
| Repeated | 9.83 | 11.28 | 19.46 | 39.38 | 0.49 | 24.64 | 20.03 | 25.46 |

The fit over volume was repeated without an outer volume.

| Fit | B (GPa) | α volume (10⁻⁶/K) |
| --- | --- | --- |
| All volumes | 22.83 | 42.05 |
| Without the smallest | 22.96 | 41.81 |
| Without the largest | 22.72 | 42.33 |

| Value | Source | Arithmetic | Change |
| --- | --- | --- | --- |
| Volume expansion, first order (10⁻⁶/K) | supercell, mesh and strain | 39.38 − 39.59 | −0.21 |
| Volume expansion, first order (10⁻⁶/K) | the two theories | 42.05 − 39.59 | 2.46 |
| Volume expansion, quasi-harmonic over volume (10⁻⁶/K) | the two theories | 39.59 − 42.05 | −2.46 |
| Volume expansion, quasi-harmonic over volume (10⁻⁶/K) | the fit's range | 42.33 − 42.05 | 0.28 |
| Grüneisen parameter, αBV/Cv | supercell, mesh and strain | 0.49 − 0.49 | 0.00 |
| Grüneisen parameter, αBV/Cv | the two theories | 2.46 × 0.0125, which is BV/Cv in 10⁶ K | 0.03 |
| Cp (J/(K mol of atoms)) | supercell, mesh and strain | 20.03 − 20.03 | 0.00 |
| Cp (J/(K mol of atoms)) | the expansion's bar | 2 × 2.47/39.59 × 0.12, which is Cp − Cv | 0.01 |
| Vibrational entropy (J/(K mol of atoms)) | supercell, mesh and strain | 25.46 − 25.46 | 0.00 |
| Static bulk modulus (GPa) | supercell, mesh and strain | 24.64 − 24.61 | 0.03 |
| Bulk modulus, quasi-harmonic over volume (GPa) | the fit's range | 22.96 − 22.83 | 0.13 |

A value's bar is the root of the sum of the squares of its changes, and at least one in the last place that is printed.

### The polymorph's values

| At 300 K | Value | Error bar | The bar covers |
| --- | --- | --- | --- |
| Volume expansion, first order (10⁻⁶/K) | 39.6 | ±2.5 | supercell, mesh and strain; the two theories |
| Volume expansion, quasi-harmonic over volume (10⁻⁶/K) | 42.0 | ±2.5 | the two theories; the fit's range |
| Grüneisen parameter, αBV/Cv | 0.49 | ±0.03 | supercell, mesh and strain; the two theories |
| Cp (J/(K mol of atoms)) | 20.03 | ±0.01 | supercell, mesh and strain; the expansion's bar |
| Vibrational entropy (J/(K mol of atoms)) | 25.46 | ±0.01 | supercell, mesh and strain |
| Static bulk modulus (GPa) | 24.6 | ±0.1 | supercell, mesh and strain |
| Bulk modulus, quasi-harmonic over volume (GPa) | 22.8 | ±0.1 | the fit's range |
| Cp (J/(g K)) | 0.350 | ±0.001 | supercell, mesh and strain; the expansion's bar |
| Debye temperature of the hot limit, from the mean square frequency (K) | 720 | not calculated | nothing |

The linear expansion of S4 at 300 K, to first order and in 10⁻⁶/K, is:

| Run | Along a | Along b | Along c | Least principal value | Middle | Greatest |
| --- | --- | --- | --- | --- | --- | --- |
| Main | 10.8 | 10.5 | 21.1 | 2.8 | 15.3 | 21.5 |
| Repeated with other settings | 9.8 | 11.3 | 19.5 | 3.2 | 16.3 | 19.9 |

As a test, six supercells were drawn from the harmonic phonons' own distribution of displacements, with zero-point motion. This is the rms force that the harmonic constants miss in them, as a share of the whole, at the first of 100, 300 and 600 K where it passes 40%. The test's supercell is smaller than the phonons', and has harmonic constants of its own. A large share need not shift an element's mean frequency much.

| T (K) | All atoms of S4 | O | Zn | Sb |
| --- | --- | --- | --- | --- |
| 600 | 38% | 39% | 42% | 37% |

No bar covers anharmonicity beyond the quasi-harmonic level or the functional's error. With the force constants interpolated between the supercell's own wave vectors, S4 has imaginary modes down to 0.17i THz, which are left out of any sum that meets them. At q = (−1/17, −1/17, −4/17) in the conventional cell's reciprocal axes, interpolation gives 0.17i THz, and a supercell that holds that wave vector gives 0.36 THz. So that mode is an artefact of the interpolation. For Zn in S4 42% of the rms force isn't harmonic at 600 K, so that element's motion is rough from there. No separate long-range electric term is added to the phonons, so the splitting of longitudinal from transverse optical modes is missing at Γ and rough near it. Values above room temperature assume that the phase survives.

## Inelastic neutron scattering of polymorph S4

The phonons here are calculated in the learned interatomic potential that was used for the structure search.

A neutron that creates a phonon loses that phonon's energy, so the scattering at each momentum transfer Q maps the spectrum. For one mode of angular frequency ω and eigenvector e, the strength is |Σ b·exp(−Q·U·Q/2)·(Q·e)/√m|²·(n + 1)·ħ/(2ω). Σ runs over the primitive cell's N atoms, b is the natural element's coherent scattering length in pymatgen's table, U the atom's mean square displacement, m its mass and n the mode's occupation. The dynamical matrix is taken at Q with the atoms' positions in its phases, so e already holds the phase factor through which the atoms interfere. S(Q, E) is the sum of the strengths in an energy bin, averaged over the directions of Q, and divided by N and by the bin's width. Modes under 0.1 THz are left out.

Polymorph S4's values are those of ordering S4 (P1, 64 atoms) alone. It stands for 100% of the weight at 300 K, which is its own and that of any other orderings that weren't calculated and are assigned to it. It is periodic, so disorder among the sites isn't included.

### Polymorph S4

The phonons are the learned potential's, from a supercell of 2496 atoms. In each of 40 shells of Q, 0.25 1/Å thick, 100 vectors were drawn at random. The table gives S(Q, E) in thousandths of fm² per meV and atom, averaged over ranges of Q in 1/Å. Empty rows are skipped. Below the optical modes the scattering comes from few of the vectors, and is the least sure. Warming fills the low modes, but its thermal factor also weakens every one-phonon line, so the warm spectrum can lie under the cold one at high energies.

| Energy (meV) | 20 K, Q 0 to 2 | 20 K, Q 2 to 4 | 20 K, Q 4 to 6 | 20 K, Q 6 to 8 | 20 K, Q 8 to 10 | 300 K, Q 2 to 10 |
| --- | --- | --- | --- | --- | --- | --- |
| 0.0 to 2.6 | 1.2 | 7.5 | 29.3 | 51.0 | 48.9 | 211.4 |
| 2.6 to 5.3 | 3.5 | 34.6 | 77.9 | 164.7 | 224.5 | 404.6 |
| 5.3 to 7.9 | 3.8 | 37.2 | 89.7 | 177.8 | 234.9 | 315.6 |
| 7.9 to 10.5 | 2.9 | 26.7 | 66.4 | 130.8 | 173.7 | 176.3 |
| 10.5 to 13.2 | 2.5 | 22.1 | 53.5 | 103.1 | 138.9 | 115.1 |
| 13.2 to 15.8 | 2.8 | 25.1 | 62.9 | 118.6 | 159.4 | 114.2 |
| 15.8 to 18.4 | 2.2 | 20.6 | 49.1 | 91.8 | 130.8 | 80.3 |
| 18.4 to 21.0 | 1.9 | 17.4 | 42.0 | 79.1 | 107.9 | 62.7 |
| 21.0 to 23.7 | 1.5 | 13.6 | 34.0 | 62.8 | 85.9 | 47.1 |
| 23.7 to 26.3 | 1.5 | 12.7 | 31.8 | 55.7 | 76.7 | 38.3 |
| 26.3 to 28.9 | 1.7 | 14.0 | 36.0 | 64.0 | 85.6 | 40.3 |
| 28.9 to 31.6 | 1.6 | 12.3 | 30.3 | 53.9 | 74.8 | 32.8 |
| 31.6 to 34.2 | 1.5 | 11.0 | 28.1 | 46.4 | 69.3 | 28.1 |
| 34.2 to 36.8 | 1.2 | 7.8 | 18.6 | 32.0 | 46.1 | 17.9 |
| 36.8 to 39.5 | 1.3 | 8.3 | 20.6 | 36.6 | 52.4 | 20.5 |
| 39.5 to 42.1 | 1.0 | 5.3 | 13.4 | 23.9 | 32.8 | 12.8 |
| 42.1 to 44.7 | 0.5 | 3.6 | 9.0 | 15.0 | 21.4 | 7.9 |
| 44.7 to 47.4 | 0.8 | 5.4 | 13.6 | 24.3 | 35.5 | 13.2 |
| 47.4 to 50.0 | 0.7 | 5.0 | 12.6 | 22.0 | 31.6 | 12.0 |
| 50.0 to 52.6 | 1.0 | 6.5 | 16.9 | 29.4 | 43.4 | 15.8 |
| 52.6 to 55.3 | 0.7 | 4.9 | 11.8 | 20.5 | 32.3 | 11.6 |
| 55.3 to 57.9 | 0.8 | 5.0 | 13.4 | 22.6 | 33.7 | 12.6 |
| 57.9 to 60.5 | 0.8 | 5.5 | 13.9 | 23.9 | 36.2 | 13.6 |
| 60.5 to 63.1 | 0.6 | 4.2 | 10.8 | 17.8 | 28.3 | 10.5 |
| 63.1 to 65.8 | 0.4 | 2.8 | 7.2 | 12.4 | 19.8 | 7.0 |
| 65.8 to 68.4 | 0.3 | 2.4 | 6.4 | 10.4 | 17.1 | 6.2 |
| 68.4 to 71.0 | 0.2 | 1.6 | 4.0 | 6.9 | 10.1 | 3.9 |
| 71.0 to 73.7 | 0.3 | 2.3 | 6.5 | 10.9 | 16.8 | 6.1 |
| 73.7 to 76.3 | 0.5 | 4.3 | 11.3 | 19.2 | 28.3 | 10.3 |
| 76.3 to 78.9 | 0.3 | 2.5 | 6.5 | 11.0 | 16.7 | 5.9 |
| 78.9 to 81.6 | 0.5 | 3.5 | 9.2 | 16.8 | 24.8 | 8.5 |
| 81.6 to 84.2 | 0.4 | 2.5 | 6.5 | 11.5 | 17.2 | 5.9 |
| 84.2 to 86.8 | 0.5 | 2.5 | 6.7 | 11.7 | 17.3 | 6.0 |
| 86.8 to 89.5 | 0.6 | 2.6 | 7.4 | 12.7 | 18.9 | 6.5 |
| 89.5 to 92.1 | 0.5 | 2.3 | 6.1 | 10.5 | 15.6 | 5.3 |
| 92.1 to 94.7 | 0.6 | 2.4 | 6.4 | 11.3 | 17.9 | 5.9 |
| 94.7 to 97.4 | 0.6 | 2.2 | 6.0 | 9.4 | 15.3 | 5.1 |
| 97.4 to 100.0 | 0.5 | 2.0 | 5.2 | 8.9 | 13.5 | 3.8 |
| 100.0 to 102.6 | 0.2 | 0.8 | 2.2 | 3.7 | 6.0 | 1.8 |
| 102.6 to 105.2 | 0.2 | 0.7 | 1.9 | 3.3 | 5.2 | 1.8 |

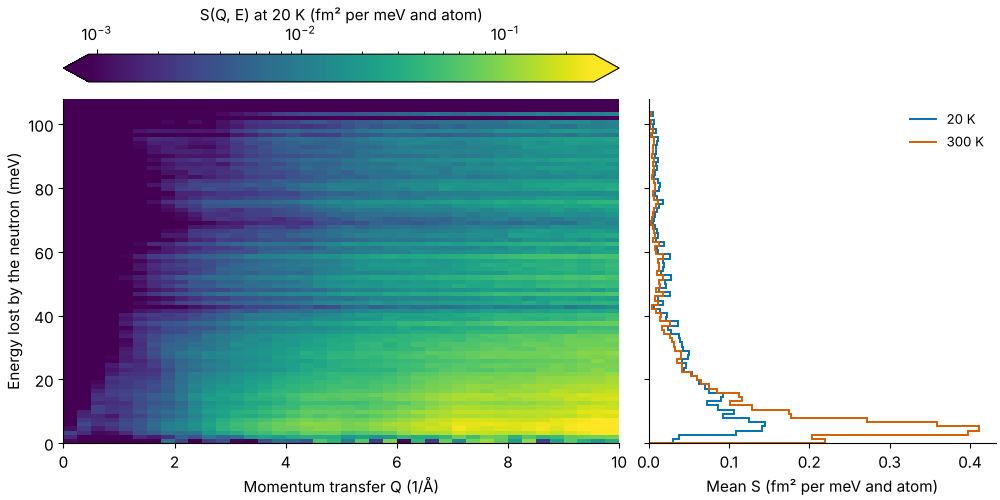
The coherent one-phonon scattering by a powder of S4 at 20 K (left, on a logarithmic scale), and its mean over Q from 2 to 10 1/Å at two temperatures (right). The speckle comes from sampling 100 vectors in each shell of Q.

These are the peaks of the mean spectrum at 20 K. A peak is a bin, 1.32 meV wide, that stands over three combined standard errors above the dip between it and any higher one. The search starts after the first bin that lies wholly above 0.1 THz, and at most the ten highest are listed.

| Energy (meV) | THz | S (fm² per meV and atom) | Standard error of S over ten batches of directions |
| --- | --- | --- | --- |
| 5.9 | 1.43 | 0.1452 | ±0.0011 |
| 9.9 | 2.39 | 0.1062 | ±0.0014 |
| 15.1 | 3.66 | 0.0930 | ±0.0010 |
| 24.3 | 5.89 | 0.0464 | ±0.0003 |
| 28.3 | 6.84 | 0.0504 | ±0.0004 |
| 37.5 | 9.07 | 0.0369 | ±0.0003 |
| 40.1 | 9.70 | 0.0232 | ±0.0002 |
| 46.7 | 11.29 | 0.0270 | ±0.0005 |
| 52.0 | 12.57 | 0.0279 | ±0.0003 |
| 58.5 | 14.16 | 0.0273 | ±0.0003 |

### Limits

As a test, six supercells were drawn from the harmonic phonons' own distribution of displacements, with zero-point motion. This is the rms force that the harmonic constants miss in them, as a share of the whole, at the first of 100, 300 and 600 K where it passes 40%. The test's supercell is smaller than the phonons', and has harmonic constants of its own. A large share need not shift an element's mean frequency much.

| T (K) | All atoms of S4 | O | Zn | Sb |
| --- | --- | --- | --- | --- |
| 600 | 38% | 39% | 42% | 37% |

The bars cover the sampling alone. Incoherent scattering, absorption, scattering by several phonons and the modes' widths are left out, as is which Q and E an instrument can reach. With the force constants interpolated between the supercell's own wave vectors, S4 has imaginary modes down to 0.17i THz, which are left out of any sum that meets them. At q = (−1/17, −1/17, −4/17) in the conventional cell's reciprocal axes, interpolation gives 0.17i THz, and a supercell that holds that wave vector gives 0.36 THz. So that mode is an artefact of the interpolation. For Zn in S4 42% of the rms force isn't harmonic at 600 K, so that element's motion is rough from there. No separate long-range electric term is added to the phonons, so the splitting of longitudinal from transverse optical modes is missing at Γ and rough near it.

## Powder patterns and thermal motion of polymorph S4

DFT here is VASP in r²SCAN+rVV10.

The phonons here are calculated in the learned interatomic potential that was used for the structure search.

A powder pattern is how a laboratory would recognise the phase. The lines' places follow from the cell by Bragg's law, λ = 2d sin θ, and their strengths from the structure factor F = Σ f·exp(−2π² g·U·g)·exp(2πi g·r), summed over the atoms. Here g is the reciprocal vector of length 1/d, r an atom's place, U its tensor of mean square displacements, and f its scattering strength. For X-rays f starts at the atomic number and falls with sin θ/λ, and for neutrons it's a fixed length, which doesn't grow with the atomic number. Both come from standard tables for neutral, natural atoms. The wavelength is set to λ = 1.5406 Å (copper Kα₁) throughout.

Polymorph S4's values are those of ordering S4 (P1, 64 atoms) alone. It stands for 100% of the weight at 300 K, which is its own and that of any other orderings that weren't calculated and are assigned to it. It is periodic, so disorder among the sites isn't included.

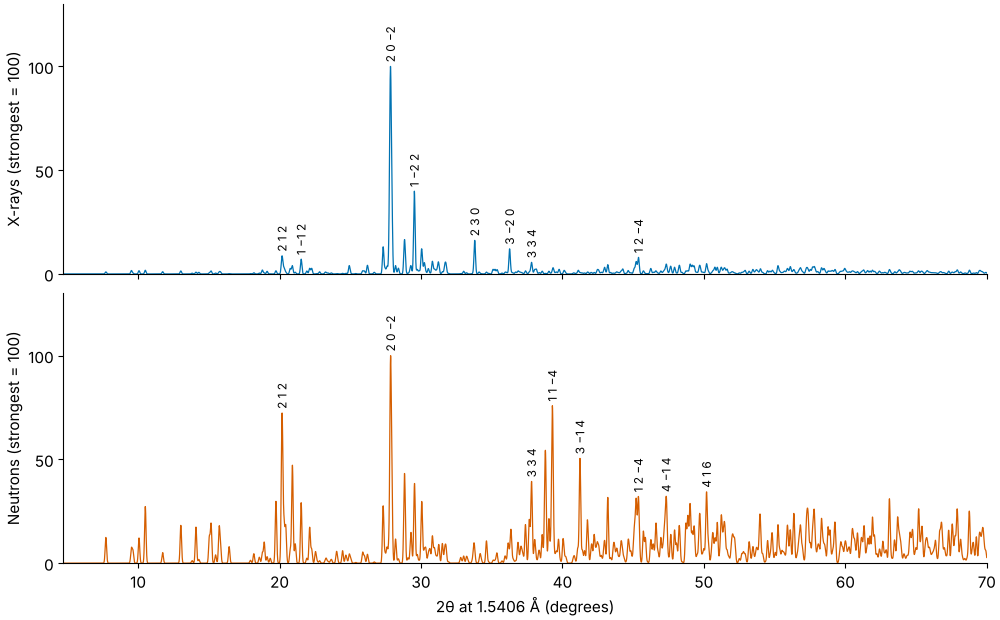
The calculated powder pattern of S4, for X-rays (top) and neutrons (bottom). Lines are given a full width of 0.12°, and some strong peaks are labelled, in the conventional cell of S4, by the reflection that adds the most at their top.

### Polymorph S4

DFT's static cell, in P1, has a = 9.775, b = 9.910 and c = 12.779 Å, with α = 67.7°, β = 71.5° and γ = 78.9°. The thermal strain comes from the learned potential's phonons in twelve strained cells. To first order it is the elastic compliance times Σ E·γ/V, where E is a mode's energy with its zero-point part, γ its Grüneisen tensor and V the volume. At 300 K that gives 0.46%, 0.41% and 0.63% along a, b and c. The cell then has a = 9.819, b = 9.951 and c = 12.860 Å, with α = 67.6°, β = 71.4° and γ = 79.0°, which is 1.4% larger in volume. The fractional coordinates are left as DFT's.

#### Thermal motion

An atom of mass m has U = Σ E·e·e*/(m·ω²), averaged over the mesh's wave vectors and summed over the branches, where E is a mode's energy with its zero-point part and e the atom's part of its eigenvector. These come from the learned potential's harmonic phonons, on a mesh of 6×6×6. A finite mesh misses a little of the longest waves' motion. At 300 K the distinct sites have the following, in Å², with B = 8π²U for the mean.

| Element and Wyckoff letter | x | y | z | Least U | Middle | Greatest | Mean U | B |
| --- | --- | --- | --- | --- | --- | --- | --- | --- |
| O a | 0.7481 | 0.3155 | 0.5576 | 0.0083 | 0.0103 | 0.0216 | 0.0134 | 1.06 |
| O a | 0.9977 | 0.2369 | 0.5936 | 0.0083 | 0.0105 | 0.0228 | 0.0138 | 1.09 |
| O a | 0.2272 | 0.1639 | 0.7381 | 0.0104 | 0.0336 | 0.0925 | 0.0455 | 3.59 |
| O a | 0.2342 | 0.9420 | 0.5929 | 0.0102 | 0.0111 | 0.0220 | 0.0144 | 1.14 |
| O a | 0.7827 | 0.9556 | 0.4589 | 0.0090 | 0.0154 | 0.0271 | 0.0172 | 1.35 |
| O a | 0.4934 | 0.0505 | 0.1795 | 0.0094 | 0.0166 | 0.0510 | 0.0257 | 2.03 |
| O a | 0.0574 | 0.7660 | 0.4561 | 0.0084 | 0.0157 | 0.0307 | 0.0183 | 1.44 |
| O a | 0.9575 | 0.8003 | 0.2116 | 0.0091 | 0.0159 | 0.0185 | 0.0145 | 1.14 |
| O a | 0.5259 | 0.7641 | 0.5896 | 0.0079 | 0.0093 | 0.0205 | 0.0125 | 0.99 |
| O a | 0.6622 | 0.7607 | 0.2404 | 0.0112 | 0.0174 | 0.0381 | 0.0222 | 1.76 |
| O a | 0.8077 | 0.5158 | 0.3290 | 0.0078 | 0.0090 | 0.0151 | 0.0106 | 0.84 |
| O a | 0.9844 | 0.5284 | 0.4367 | 0.0088 | 0.0135 | 0.0242 | 0.0155 | 1.22 |
| O a | 0.2618 | 0.5066 | 0.4839 | 0.0084 | 0.0134 | 0.0209 | 0.0142 | 1.12 |
| O a | 0.2593 | 0.6261 | 0.6777 | 0.0081 | 0.0091 | 0.0133 | 0.0102 | 0.81 |
| O a | 0.4627 | 0.3096 | 0.7291 | 0.0087 | 0.0129 | 0.0251 | 0.0155 | 1.23 |
| O a | 0.3066 | 0.2359 | 0.4435 | 0.0076 | 0.0110 | 0.0267 | 0.0151 | 1.19 |
| O a | 0.9530 | 0.0055 | 0.8045 | 0.0094 | 0.0143 | 0.0278 | 0.0172 | 1.35 |
| O a | 0.5404 | 0.5443 | 0.5292 | 0.0085 | 0.0111 | 0.0219 | 0.0139 | 1.09 |
| O a | 0.5220 | 0.4651 | 0.3369 | 0.0076 | 0.0153 | 0.0249 | 0.0159 | 1.26 |
| O a | 0.7250 | 0.3296 | 0.0696 | 0.0091 | 0.0121 | 0.0184 | 0.0132 | 1.04 |
| O a | 0.9795 | 0.2201 | 0.0868 | 0.0080 | 0.0095 | 0.0333 | 0.0169 | 1.34 |
| O a | 0.5411 | 0.0139 | 0.3991 | 0.0090 | 0.0149 | 0.0313 | 0.0184 | 1.45 |
| O a | 0.2145 | 0.9850 | 0.0839 | 0.0091 | 0.0122 | 0.0229 | 0.0147 | 1.16 |
| O a | 0.7628 | 0.0176 | 0.0222 | 0.0115 | 0.0179 | 0.0671 | 0.0322 | 2.54 |
| O a | 0.7489 | 0.0281 | 0.7003 | 0.0099 | 0.0134 | 0.0295 | 0.0176 | 1.39 |
| O a | 0.9421 | 0.7571 | 0.9931 | 0.0093 | 0.0139 | 0.0239 | 0.0157 | 1.24 |
| O a | 0.9719 | 0.7854 | 0.6972 | 0.0104 | 0.0116 | 0.0167 | 0.0129 | 1.02 |
| O a | 0.7794 | 0.2777 | 0.2975 | 0.0094 | 0.0128 | 0.0222 | 0.0148 | 1.17 |
| O a | 0.6840 | 0.7886 | 0.6974 | 0.0078 | 0.0098 | 0.0281 | 0.0152 | 1.20 |
| O a | 0.7646 | 0.5366 | 0.8402 | 0.0080 | 0.0202 | 0.0319 | 0.0200 | 1.58 |
| O a | 0.9836 | 0.5213 | 0.9364 | 0.0094 | 0.0171 | 0.0240 | 0.0168 | 1.33 |
| O a | 0.2412 | 0.5501 | 0.9462 | 0.0074 | 0.0090 | 0.0197 | 0.0120 | 0.95 |
| O a | 0.2000 | 0.7101 | 0.0705 | 0.0080 | 0.0144 | 0.0226 | 0.0150 | 1.18 |
| O a | 0.4462 | 0.2878 | 0.2296 | 0.0082 | 0.0117 | 0.0228 | 0.0142 | 1.12 |
| O a | 0.2519 | 0.2604 | 0.9218 | 0.0076 | 0.0099 | 0.0176 | 0.0117 | 0.92 |
| O a | 0.0152 | 0.0458 | 0.2870 | 0.0090 | 0.0107 | 0.0197 | 0.0131 | 1.04 |
| O a | 0.4761 | 0.5388 | 0.0539 | 0.0093 | 0.0119 | 0.0208 | 0.0140 | 1.10 |
| O a | 0.4907 | 0.5466 | 0.8209 | 0.0073 | 0.0107 | 0.0163 | 0.0114 | 0.90 |
| Zn a | 0.1939 | 0.1392 | 0.6077 | 0.0100 | 0.0101 | 0.0112 | 0.0104 | 0.82 |
| Zn a | 0.3300 | 0.4582 | 0.8118 | 0.0079 | 0.0106 | 0.0118 | 0.0101 | 0.80 |
| Sb a | 0.9824 | 0.9620 | 0.4645 | 0.0078 | 0.0093 | 0.0104 | 0.0091 | 0.72 |
| Sb a | 0.5919 | 0.9041 | 0.1096 | 0.0095 | 0.0137 | 0.0296 | 0.0176 | 1.39 |
| Sb a | 0.0590 | 0.5565 | 0.5569 | 0.0078 | 0.0097 | 0.0114 | 0.0096 | 0.76 |
| Sb a | 0.9369 | 0.3425 | 0.4333 | 0.0080 | 0.0095 | 0.0115 | 0.0097 | 0.76 |
| Sb a | 0.3571 | 0.1268 | 0.8310 | 0.0088 | 0.0108 | 0.0224 | 0.0140 | 1.10 |
| Sb a | 0.7907 | 0.7136 | 0.3469 | 0.0074 | 0.0087 | 0.0173 | 0.0111 | 0.88 |
| Sb a | 0.8215 | 0.1791 | 0.7288 | 0.0091 | 0.0102 | 0.0130 | 0.0108 | 0.85 |
| Sb a | 0.1663 | 0.7873 | 0.2000 | 0.0084 | 0.0097 | 0.0114 | 0.0098 | 0.78 |
| Sb a | 0.5375 | 0.3395 | 0.5545 | 0.0078 | 0.0095 | 0.0117 | 0.0096 | 0.76 |
| Sb a | 0.3981 | 0.7139 | 0.5167 | 0.0069 | 0.0081 | 0.0126 | 0.0092 | 0.72 |
| Sb a | 0.6779 | 0.5843 | 0.7047 | 0.0070 | 0.0099 | 0.0114 | 0.0095 | 0.75 |
| Sb a | 0.3261 | 0.4413 | 0.3363 | 0.0076 | 0.0094 | 0.0118 | 0.0096 | 0.76 |
| Sb a | 0.9705 | 0.9597 | 0.9665 | 0.0088 | 0.0119 | 0.0197 | 0.0135 | 1.06 |
| Sb a | 0.5790 | 0.9630 | 0.5583 | 0.0068 | 0.0092 | 0.0130 | 0.0097 | 0.77 |
| Sb a | 0.0443 | 0.5657 | 0.0559 | 0.0068 | 0.0083 | 0.0145 | 0.0099 | 0.78 |
| Sb a | 0.8952 | 0.3734 | 0.9210 | 0.0089 | 0.0091 | 0.0123 | 0.0101 | 0.80 |
| Sb a | 0.3730 | 0.0910 | 0.3390 | 0.0086 | 0.0090 | 0.0122 | 0.0099 | 0.78 |
| Sb a | 0.1775 | 0.1760 | 0.1053 | 0.0083 | 0.0087 | 0.0107 | 0.0092 | 0.73 |
| Sb a | 0.7803 | 0.8171 | 0.8043 | 0.0079 | 0.0090 | 0.0159 | 0.0110 | 0.86 |
| Sb a | 0.8235 | 0.1157 | 0.2345 | 0.0089 | 0.0093 | 0.0152 | 0.0111 | 0.88 |
| Sb a | 0.1473 | 0.7951 | 0.7398 | 0.0080 | 0.0088 | 0.0111 | 0.0093 | 0.74 |
| Sb a | 0.5275 | 0.3322 | 0.0565 | 0.0069 | 0.0092 | 0.0127 | 0.0096 | 0.76 |
| Sb a | 0.3865 | 0.6780 | 0.9342 | 0.0071 | 0.0091 | 0.0124 | 0.0095 | 0.75 |
| Sb a | 0.7112 | 0.4839 | 0.2199 | 0.0075 | 0.0090 | 0.0115 | 0.0093 | 0.74 |

| T (K) | Mean U of O | Mean U of Zn | Mean U of Sb |
| --- | --- | --- | --- |
| 0 | 0.0042 | 0.0020 | 0.0014 |
| 100 | 0.0070 | 0.0039 | 0.0038 |
| 200 | 0.0115 | 0.0070 | 0.0071 |
| 300 | 0.0165 | 0.0103 | 0.0105 |
| 400 | 0.0215 | 0.0136 | 0.0139 |
| 600 | 0.0318 | 0.0202 | 0.0208 |
| 900 | 0.0473 | 0.0303 | 0.0312 |

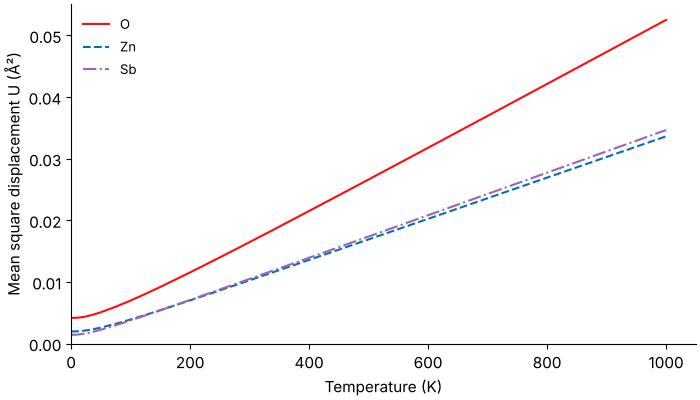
The harmonic mean square displacement along one direction in S4, averaged over directions and over each element's atoms. What remains at 0 K is zero-point motion.

#### The strongest X-ray line, worked through

For 2 0 −2, d = 3.2017 Å, so 2θ = 27.84° and sin θ/λ = 0.1562 per Å. Each element's sum is over its atoms in the calculated cell of 64, and holds their phases and thermal factors.

| Element | f (electrons) | Sum, real part | Imaginary part |
| --- | --- | --- | --- |
| O | 6.37 | −0.953 | 1.756 |
| Zn | 25.88 | 1.413 | 1.088 |
| Sb | 43.66 | 19.530 | −1.684 |

Adding f times each sum gives |F| = 883.8 electrons. The line's strength is |F|² times the number of equivalent reflections, 2, times the Lorentz and polarisation factor (1 + cos²2θ)/(sin²θ·cos θ) = 31.7. Neutrons have the same form without the factor 1 + cos²2θ.

#### Lines

From 2θ = 3.1° to 70°, 738 distinct reflections reach 1% of the strongest for X-rays or for neutrons. These are the 150 strongest. Reflections that overlap are listed apart.

| h k l | d (Å) | 2θ (°) | Equivalents | X-ray F (electrons) | X-ray strength (strongest = 100) | Neutron F (fm) | Neutron strength (strongest = 100) |
| --- | --- | --- | --- | --- | --- | --- | --- |
| 0 0 1 | 11.4407 | 7.72 | 2 | 34.5 | 2.1 | 13.8 | 19.1 |
| 1 0 0 | 9.2761 | 9.53 | 2 | 54.7 | 3.5 | 12.8 | 10.8 |
| 0 1 1 | 8.7819 | 10.06 | 2 | 56.4 | 3.3 | 17.8 | 18.7 |
| 1 0 1 | 8.4110 | 10.51 | 2 | 62.8 | 3.7 | 27.9 | 42.1 |
| 1 1 0 | 6.7938 | 13.02 | 2 | 70.2 | 3.0 | 28.2 | 28.1 |
| 1 −1 0 | 6.2801 | 14.09 | 2 | 59.2 | 1.8 | 29.8 | 26.8 |
| 1 1 2 | 5.8876 | 15.04 | 2 | 49.4 | 1.1 | 26.7 | 18.9 |
| 0 1 2 | 5.8397 | 15.16 | 2 | 81.6 | 3.0 | 33.2 | 28.8 |
| −1 1 1 | 5.6291 | 15.73 | 2 | 67.2 | 1.9 | 32.3 | 25.4 |
| 1 0 2 | 5.5964 | 15.82 | 2 | 67.8 | 1.9 | 21.4 | 11.1 |
| 1 −1 1 | 5.3892 | 16.44 | 2 | 28.6 | 0.3 | 23.5 | 12.3 |
| 2 1 1 | 4.6875 | 18.92 | 2 | 59.7 | 1.0 | 30.2 | 15.5 |
| 1 2 2 | 4.4926 | 19.75 | 2 | 110.7 | 3.2 | 54.3 | 46.0 |
| 2 1 2 | 4.4016 | 20.16 | 2 | 218.6 | 12.0 | 67.8 | 69.0 |
| 0 2 2 | 4.3909 | 20.21 | 2 | 184.7 | 8.6 | 61.1 | 55.8 |
| 1 0 −2 | 4.3671 | 20.32 | 2 | 154.1 | 5.9 | 42.5 | 26.7 |
| −1 1 2 | 4.3419 | 20.44 | 2 | 87.6 | 1.9 | 42.7 | 26.6 |
| 1 1 3 | 4.2501 | 20.88 | 2 | 116.4 | 3.2 | 34.0 | 16.2 |
| 1 2 0 | 4.2452 | 20.91 | 2 | 138.3 | 4.5 | 49.4 | 34.1 |
| 0 1 −2 | 4.2419 | 20.92 | 2 | 68.7 | 1.1 | 42.9 | 25.6 |
| 2 0 2 | 4.2055 | 21.11 | 2 | 88.0 | 1.8 | 32.4 | 14.4 |
| 1 −1 2 | 4.1244 | 21.53 | 2 | 261.8 | 15.1 | 58.4 | 45.0 |
| 2 −1 0 | 4.0140 | 22.13 | 2 | 165.2 | 5.7 | 45.7 | 26.1 |
| 1 3 2 | 3.2613 | 27.32 | 2 | 454.8 | 27.6 | 71.4 | 42.5 |
| 1 1 4 | 3.2083 | 27.78 | 2 | 680.2 | 59.5 | 26.0 | 5.5 |
| 2 0 −2 | 3.2017 | 27.84 | 2 | 883.8 | 100.0 | 111.5 | 100.0 |
| 3 1 2 | 3.2005 | 27.85 | 2 | 733.9 | 68.9 | 70.4 | 39.9 |
| 0 3 2 | 3.1913 | 27.93 | 2 | 729.4 | 67.6 | 79.7 | 50.7 |
| −2 1 2 | 3.1622 | 28.20 | 2 | 255.8 | 8.2 | 45.9 | 16.6 |
| 3 0 2 | 3.0950 | 28.82 | 2 | 439.7 | 23.0 | 73.1 | 40.2 |
| 1 2 4 | 3.0901 | 28.87 | 2 | 327.9 | 12.7 | 53.8 | 21.7 |
| 0 1 4 | 3.0446 | 29.31 | 2 | 152.2 | 2.7 | 44.9 | 14.7 |
| 1 −2 2 | 3.0230 | 29.52 | 2 | 796.0 | 71.6 | 66.3 | 31.7 |
| 2 1 4 | 3.0197 | 29.56 | 2 | 368.7 | 15.3 | 65.6 | 30.9 |
| 1 0 4 | 2.9701 | 30.06 | 2 | 358.6 | 14.0 | 65.9 | 30.2 |
| 3 2 2 | 2.9535 | 30.24 | 2 | 320.0 | 11.0 | 36.5 | 9.2 |
| 2 2 4 | 2.9438 | 30.34 | 2 | 141.6 | 2.1 | 38.8 | 10.3 |
| 2 1 −2 | 2.9004 | 30.80 | 2 | 351.2 | 12.7 | 54.6 | 19.8 |
| 0 0 4 | 2.8602 | 31.25 | 2 | 169.9 | 2.9 | 39.3 | 10.0 |
| −2 2 2 | 2.8145 | 31.77 | 2 | 302.9 | 8.9 | 41.9 | 11.0 |
| 2 3 0 | 2.6498 | 33.80 | 2 | 632.1 | 33.7 | 32.7 | 6.0 |
| −1 3 3 | 2.5886 | 34.62 | 2 | 145.9 | 1.7 | 45.0 | 10.8 |
| 1 4 2 | 2.4824 | 36.15 | 2 | 15.3 | 0.0 | 51.4 | 13.0 |
| 3 −2 0 | 2.4752 | 36.26 | 2 | 591.7 | 25.3 | 28.4 | 4.0 |
| 2 2 −2 | 2.4695 | 36.35 | 2 | 102.2 | 0.8 | 63.5 | 19.7 |
| 0 4 2 | 2.4377 | 36.84 | 2 | 112.5 | 0.9 | 47.5 | 10.8 |
| 4 0 1 | 2.4037 | 37.38 | 2 | 55.1 | 0.2 | 66.1 | 20.3 |
| 4 0 2 | 2.3871 | 37.65 | 2 | 163.9 | 1.8 | 81.8 | 30.7 |
| 0 3 −2 | 2.3773 | 37.81 | 2 | 216.4 | 3.1 | 69.7 | 22.1 |
| 3 3 4 | 2.3771 | 37.82 | 2 | 309.1 | 6.3 | 76.1 | 26.4 |
| 3 2 −1 | 2.3754 | 37.84 | 2 | 115.4 | 0.9 | 47.0 | 10.0 |
| 1 2 −3 | 2.3636 | 38.04 | 2 | 223.4 | 3.3 | 52.7 | 12.5 |
| 1 −3 2 | 2.3323 | 38.57 | 2 | 173.2 | 1.9 | 52.4 | 12.1 |
| 3 1 −2 | 2.3225 | 38.74 | 2 | 64.2 | 0.3 | 78.2 | 26.6 |
| 4 0 0 | 2.3190 | 38.80 | 2 | 66.6 | 0.3 | 120.6 | 63.1 |
| −1 3 4 | 2.3054 | 39.04 | 2 | 211.6 | 2.8 | 87.1 | 32.6 |
| 0 4 0 | 2.2928 | 39.26 | 2 | 28.1 | 0.0 | 116.5 | 57.7 |
| 1 1 −4 | 2.2902 | 39.31 | 2 | 210.8 | 2.7 | 121.3 | 62.5 |
| 1 4 0 | 2.2677 | 39.72 | 2 | 135.8 | 1.1 | 62.8 | 16.4 |
| −1 4 2 | 2.2500 | 40.04 | 2 | 23.9 | 0.0 | 63.9 | 16.8 |
| 0 4 4 | 2.1955 | 41.08 | 2 | 103.8 | 0.6 | 52.0 | 10.6 |
| 3 −1 4 | 2.1874 | 41.24 | 2 | 102.3 | 0.6 | 139.1 | 75.3 |
| 2 −3 2 | 2.1618 | 41.75 | 2 | 51.5 | 0.1 | 62.9 | 15.1 |
| −1 4 3 | 2.1586 | 41.81 | 2 | 153.5 | 1.2 | 52.9 | 10.6 |
| −3 1 3 | 2.1456 | 42.08 | 2 | 104.2 | 0.6 | 54.2 | 11.0 |
| 4 2 0 | 2.1381 | 42.23 | 2 | 83.3 | 0.4 | 51.2 | 9.8 |
| 4 3 2 | 2.1273 | 42.46 | 2 | 248.7 | 3.2 | 51.9 | 10.0 |
| 4 0 4 | 2.1028 | 42.98 | 2 | 337.9 | 5.7 | 53.8 | 10.5 |
| 3 4 4 | 2.0924 | 43.20 | 2 | 341.6 | 5.7 | 105.4 | 39.8 |
| −2 4 1 | 2.0281 | 44.64 | 2 | 272.2 | 3.4 | 64.2 | 14.0 |
| 0 1 6 | 2.0099 | 45.07 | 2 | 311.9 | 4.3 | 70.4 | 16.5 |
| 4 −2 0 | 2.0070 | 45.14 | 2 | 222.3 | 2.2 | 65.3 | 14.2 |
| −2 3 4 | 2.0038 | 45.22 | 2 | 506.6 | 11.4 | 110.4 | 40.4 |
| −3 3 2 | 1.9994 | 45.32 | 2 | 70.8 | 0.2 | 55.3 | 10.1 |
| 1 2 −4 | 1.9971 | 45.38 | 2 | 592.6 | 15.4 | 108.6 | 38.8 |
| 1 5 2 | 1.9830 | 45.72 | 2 | 169.2 | 1.2 | 58.8 | 11.3 |
| 3 1 6 | 1.9829 | 45.72 | 2 | 176.3 | 1.3 | 60.5 | 11.9 |
| 1 0 6 | 1.9768 | 45.87 | 2 | 58.6 | 0.1 | 67.0 | 14.5 |
| 2 0 6 | 1.9611 | 46.26 | 2 | 305.3 | 3.9 | 61.8 | 12.2 |
| 2 −3 3 | 1.9551 | 46.41 | 2 | 134.4 | 0.8 | 57.9 | 10.6 |
| 0 3 6 | 1.9466 | 46.62 | 2 | 153.1 | 1.0 | 69.0 | 15.0 |
| 0 5 3 | 1.9333 | 46.96 | 2 | 206.2 | 1.7 | 63.3 | 12.4 |
| 1 5 4 | 1.9241 | 47.20 | 2 | 171.9 | 1.2 | 65.2 | 13.1 |
| 4 3 0 | 1.9216 | 47.26 | 2 | 239.7 | 2.3 | 72.6 | 16.2 |
| 4 −1 4 | 1.9185 | 47.34 | 2 | 432.1 | 7.4 | 104.3 | 33.3 |
| 2 4 6 | 1.8967 | 47.92 | 2 | 411.6 | 6.6 | 87.6 | 23.0 |
| −3 1 4 | 1.8914 | 48.07 | 2 | 151.3 | 0.9 | 69.3 | 14.3 |
| 1 4 6 | 1.8856 | 48.22 | 2 | 304.8 | 3.6 | 68.9 | 14.1 |
| 4 4 4 | 1.8835 | 48.28 | 2 | 404.3 | 6.2 | 74.5 | 16.4 |
| 5 1 4 | 1.8677 | 48.72 | 2 | 183.0 | 1.3 | 73.8 | 15.9 |
| 5 2 4 | 1.8671 | 48.73 | 2 | 211.1 | 1.7 | 66.2 | 12.8 |
| 0 5 4 | 1.8627 | 48.86 | 2 | 224.4 | 1.9 | 68.3 | 13.5 |
| 3 0 −4 | 1.8623 | 48.87 | 2 | 158.4 | 0.9 | 75.1 | 16.3 |
| −1 2 6 | 1.8572 | 49.01 | 2 | 417.1 | 6.4 | 95.1 | 26.1 |
| 5 0 0 | 1.8552 | 49.06 | 2 | 355.3 | 4.6 | 73.7 | 15.6 |
| −1 1 6 | 1.8513 | 49.18 | 2 | 436.3 | 7.0 | 80.3 | 18.5 |
| 5 1 0 | 1.8468 | 49.30 | 2 | 426.8 | 6.6 | 79.3 | 18.0 |
| 0 5 0 | 1.8342 | 49.66 | 2 | 366.5 | 4.8 | 85.7 | 20.7 |
| −1 5 1 | 1.8318 | 49.73 | 2 | 337.0 | 4.1 | 74.3 | 15.6 |
| 4 1 6 | 1.8164 | 50.18 | 2 | 505.2 | 8.9 | 123.8 | 42.5 |
| 5 3 2 | 1.7967 | 50.78 | 2 | 366.3 | 4.6 | 64.1 | 11.2 |
| 5 −1 0 | 1.7913 | 50.94 | 2 | 295.1 | 2.9 | 62.0 | 10.4 |
| −1 3 6 | 1.7908 | 50.95 | 2 | 339.2 | 3.9 | 81.3 | 17.9 |
| 2 −1 6 | 1.7818 | 51.23 | 2 | 407.4 | 5.5 | 99.2 | 26.4 |
| 1 0 −6 | 1.7749 | 51.44 | 2 | 273.9 | 2.5 | 69.9 | 13.0 |
| 1 −5 0 | 1.7731 | 51.50 | 2 | 336.5 | 3.7 | 76.2 | 15.4 |
| 4 4 0 | 1.6984 | 53.94 | 2 | 149.3 | 0.7 | 99.4 | 24.4 |
| 5 2 6 | 1.6617 | 55.23 | 2 | 362.2 | 3.7 | 86.1 | 17.6 |
| 1 6 2 | 1.6437 | 55.89 | 2 | 278.1 | 2.1 | 71.0 | 11.8 |
| 5 4 2 | 1.6425 | 55.94 | 2 | 227.5 | 1.4 | 65.6 | 10.0 |
| 2 6 4 | 1.6306 | 56.38 | 2 | 257.2 | 1.8 | 87.8 | 17.7 |
| 4 3 −2 | 1.6185 | 56.84 | 2 | 386.9 | 3.9 | 84.8 | 16.3 |
| 6 2 2 | 1.6083 | 57.23 | 2 | 316.8 | 2.6 | 77.3 | 13.4 |
| 6 0 2 | 1.6066 | 57.30 | 2 | 374.4 | 3.6 | 100.4 | 22.6 |
| 5 1 −2 | 1.6051 | 57.36 | 2 | 274.6 | 1.9 | 76.4 | 13.0 |
| 2 2 8 | 1.6042 | 57.40 | 2 | 206.4 | 1.1 | 82.4 | 15.2 |
| 4 0 −4 | 1.6009 | 57.53 | 2 | 401.6 | 4.1 | 73.7 | 12.1 |
| 6 1 4 | 1.5969 | 57.68 | 2 | 429.4 | 4.7 | 92.6 | 19.0 |
| 0 5 −2 | 1.5943 | 57.78 | 2 | 348.2 | 3.1 | 104.6 | 24.2 |
| −4 2 4 | 1.5811 | 58.31 | 2 | 458.9 | 5.2 | 107.0 | 25.0 |
| 0 2 −6 | 1.5785 | 58.42 | 2 | 159.1 | 0.6 | 67.9 | 10.0 |
| 4 −4 0 | 1.5700 | 58.76 | 2 | 176.4 | 0.8 | 86.5 | 16.1 |
| 1 5 −2 | 1.5693 | 58.79 | 2 | 305.9 | 2.3 | 72.9 | 11.4 |
| −4 4 1 | 1.5664 | 58.91 | 2 | 236.3 | 1.4 | 86.0 | 15.9 |
| 5 0 6 | 1.5583 | 59.25 | 2 | 205.9 | 1.0 | 74.0 | 11.7 |
| −5 2 2 | 1.5577 | 59.27 | 2 | 323.0 | 2.5 | 85.7 | 15.6 |
| 5 2 −2 | 1.5290 | 60.50 | 2 | 168.0 | 0.6 | 79.9 | 13.2 |
| 3 −5 0 | 1.5259 | 60.64 | 2 | 163.0 | 0.6 | 72.2 | 10.7 |
| 1 4 8 | 1.5207 | 60.87 | 2 | 282.2 | 1.8 | 83.7 | 14.3 |
| 0 3 8 | 1.5102 | 61.34 | 2 | 239.7 | 1.3 | 80.6 | 13.1 |
| 2 5 −2 | 1.5042 | 61.61 | 2 | 258.0 | 1.5 | 70.4 | 10.0 |
| 3 6 6 | 1.4975 | 61.91 | 2 | 292.8 | 1.9 | 99.1 | 19.6 |
| −3 5 3 | 1.4975 | 61.92 | 2 | 272.0 | 1.6 | 73.2 | 10.7 |
| 4 −4 2 | 1.4945 | 62.05 | 2 | 282.5 | 1.7 | 92.9 | 17.1 |
| 4 4 8 | 1.4719 | 63.11 | 2 | 417.6 | 3.6 | 146.1 | 41.3 |
| 0 4 8 | 1.4599 | 63.69 | 2 | 231.1 | 1.1 | 109.2 | 22.8 |
| 4 4 −2 | 1.4575 | 63.81 | 2 | 373.2 | 2.8 | 87.9 | 14.7 |
| 3 0 −6 | 1.4557 | 63.90 | 2 | 337.3 | 2.3 | 79.3 | 12.0 |
| 6 4 2 | 1.4421 | 64.57 | 2 | 255.9 | 1.3 | 87.6 | 14.4 |
| 6 −2 2 | 1.4383 | 64.76 | 2 | 298.2 | 1.8 | 100.1 | 18.7 |
| 1 −3 6 | 1.4336 | 65.00 | 2 | 193.0 | 0.7 | 72.6 | 9.8 |
| 0 0 8 | 1.4301 | 65.18 | 2 | 380.9 | 2.8 | 144.4 | 38.5 |
| 6 3 0 | 1.4254 | 65.42 | 2 | 230.8 | 1.0 | 105.3 | 20.4 |
| −4 4 4 | 1.4073 | 66.37 | 2 | 209.6 | 0.8 | 86.1 | 13.4 |
| 4 0 8 | 1.3991 | 66.81 | 2 | 142.5 | 0.4 | 100.7 | 18.1 |
| 3 7 4 | 1.3796 | 67.88 | 2 | 159.3 | 0.5 | 83.1 | 12.1 |
| −4 5 2 | 1.3788 | 67.93 | 2 | 315.3 | 1.8 | 83.9 | 12.3 |
| 7 3 4 | 1.3638 | 68.78 | 2 | 395.3 | 2.7 | 103.3 | 18.3 |
| 5 1 −4 | 1.3555 | 69.26 | 2 | 185.4 | 0.6 | 81.7 | 11.3 |
| −5 4 2 | 1.3521 | 69.46 | 2 | 353.1 | 2.1 | 96.9 | 15.9 |

### Limits

As a test, six supercells were drawn from the harmonic phonons' own distribution of displacements, with zero-point motion. This is the rms force that the harmonic constants miss in them, as a share of the whole, at the first of 100, 300 and 600 K where it passes 40%. The test's supercell is smaller than the phonons', and has harmonic constants of its own. A large share need not shift an element's mean frequency much.

| T (K) | All atoms of S4 | O | Zn | Sb |
| --- | --- | --- | --- | --- |
| 600 | 38% | 39% | 42% | 37% |

Texture, absorption, anomalous scattering and diffuse scattering are left out. Each ordering is periodic, so lines that come only from its order would be weaker, broader or absent in a disordered sample. With the force constants interpolated between the supercell's own wave vectors, S4 has imaginary modes down to 0.17i THz, which are left out of any sum that meets them. At q = (−1/17, −1/17, −4/17) in the conventional cell's reciprocal axes, interpolation gives 0.17i THz, and a supercell that holds that wave vector gives 0.36 THz. So that mode is an artefact of the interpolation. For Zn in S4 42% of the rms force isn't harmonic at 600 K, so that element's motion is rough from there. No separate long-range electric term is added to the phonons, so the splitting of longitudinal from transverse optical modes is missing at Γ and rough near it.

## Local structure and the atoms' vibrations of polymorph S4

The phonons here are calculated in the learned interatomic potential that was used for the structure search.

Total scattering and X-ray absorption fine structure see distances between atoms, blurred by vibration. Neighbours tend to move together, so the blur is less than their separate motions would give. For two atoms joined by the unit vector d, the mean square relative displacement is σ² = d·U₁·d + d·U₂·d − 2⟨(d·u₁)(d·u₂)⟩, where U is an atom's own mean square displacement and the last term is summed over all the phonons with their phases.

Polymorph S4's values are those of ordering S4 (P1, 64 atoms) alone. It stands for 100% of the weight at 300 K, which is its own and that of any other orderings that weren't calculated and are assigned to it. It is periodic, so disorder among the sites isn't included.

### Polymorph S4

The phonons are the learned potential's, from a supercell of 2496 atoms and a mesh of 6×6×6 wave vectors. Distances are those of its static structure, with no thermal expansion.

#### Near contacts

Each row is a set of contacts that symmetry makes equal, in the first shell of its two elements. Two elements are listed if their shortest distance is within 1.25 times the larger of their nearest-neighbour distances. A shell ends at the widest gap in their distances that begins within 1.35 times the shortest. σ² is in Å². The last column is the share of the two atoms' separate motion at 300 K that their moving together removes.

| Pair | Length (Å) | In the primitive cell | σ² at 20 K | σ² at 100 K | σ² at 200 K | σ² at 300 K | σ² at 450 K | σ² at 600 K | Correlation |
| --- | --- | --- | --- | --- | --- | --- | --- | --- | --- |
| Zn–O | 1.916 | 1 | 0.0025 | 0.0025 | 0.0029 | 0.0035 | 0.0045 | 0.0057 | 84% |
| Zn–O | 1.988 | 1 | 0.0032 | 0.0033 | 0.0039 | 0.0048 | 0.0064 | 0.0082 | 78% |
| Zn–O | 1.990 | 1 | 0.0029 | 0.0031 | 0.0038 | 0.0048 | 0.0064 | 0.0082 | 73% |
| Zn–O | 1.990 | 1 | 0.0030 | 0.0032 | 0.0038 | 0.0047 | 0.0064 | 0.0081 | 73% |
| Zn–O | 2.006 | 1 | 0.0030 | 0.0032 | 0.0039 | 0.0049 | 0.0066 | 0.0084 | 74% |
| Zn–O | 2.057 | 1 | 0.0035 | 0.0039 | 0.0049 | 0.0063 | 0.0087 | 0.0113 | 61% |
| Zn–O | 2.082 | 1 | 0.0039 | 0.0043 | 0.0057 | 0.0074 | 0.0103 | 0.0134 | 63% |
| Zn–O | 2.117 | 1 | 0.0036 | 0.0043 | 0.0059 | 0.0078 | 0.0110 | 0.0142 | 60% |
| Zn–O | 2.139 | 1 | 0.0047 | 0.0055 | 0.0077 | 0.0105 | 0.0149 | 0.0195 | 57% |
| Sb–O | 1.887 | 1 | 0.0016 | 0.0016 | 0.0017 | 0.0018 | 0.0022 | 0.0026 | 96% |
| Sb–O | 1.919 | 1 | 0.0018 | 0.0018 | 0.0019 | 0.0021 | 0.0026 | 0.0031 | 90% |
| Sb–O | 1.922 | 1 | 0.0017 | 0.0018 | 0.0019 | 0.0021 | 0.0025 | 0.0030 | 88% |
| Sb–O | 1.924 | 1 | 0.0018 | 0.0018 | 0.0019 | 0.0022 | 0.0026 | 0.0032 | 89% |
| Sb–O | 1.925 | 1 | 0.0019 | 0.0019 | 0.0020 | 0.0021 | 0.0026 | 0.0031 | 89% |
| Sb–O | 1.926 | 1 | 0.0018 | 0.0018 | 0.0019 | 0.0021 | 0.0026 | 0.0031 | 88% |
| Sb–O | 1.937 | 1 | 0.0019 | 0.0019 | 0.0020 | 0.0022 | 0.0027 | 0.0032 | 88% |
| Sb–O | 1.938 | 1 | 0.0018 | 0.0019 | 0.0020 | 0.0022 | 0.0026 | 0.0032 | 85% |
| Sb–O | 1.945 | 1 | 0.0019 | 0.0019 | 0.0021 | 0.0024 | 0.0029 | 0.0036 | 87% |
| Sb–O | 1.947 | 1 | 0.0020 | 0.0020 | 0.0021 | 0.0024 | 0.0029 | 0.0035 | 86% |
| Sb–O | 1.948 | 1 | 0.0019 | 0.0019 | 0.0021 | 0.0023 | 0.0029 | 0.0035 | 91% |
| Sb–O | 1.948 | 1 | 0.0019 | 0.0019 | 0.0020 | 0.0023 | 0.0028 | 0.0034 | 86% |
| Sb–O | 1.951 | 1 | 0.0019 | 0.0019 | 0.0021 | 0.0023 | 0.0028 | 0.0034 | 88% |
| Sb–O | 1.952 | 1 | 0.0019 | 0.0019 | 0.0021 | 0.0023 | 0.0029 | 0.0035 | 87% |
| Sb–O | 1.952 | 1 | 0.0019 | 0.0019 | 0.0020 | 0.0023 | 0.0028 | 0.0034 | 90% |
| Sb–O | 1.953 | 1 | 0.0019 | 0.0020 | 0.0021 | 0.0023 | 0.0028 | 0.0034 | 89% |
| Sb–O | 1.957 | 1 | 0.0019 | 0.0020 | 0.0021 | 0.0024 | 0.0029 | 0.0036 | 85% |
| Sb–O | 1.958 | 1 | 0.0020 | 0.0020 | 0.0021 | 0.0024 | 0.0029 | 0.0035 | 87% |
| Sb–O | 1.962 | 1 | 0.0020 | 0.0020 | 0.0022 | 0.0024 | 0.0030 | 0.0036 | 96% |
| Sb–O | 1.963 | 1 | 0.0020 | 0.0020 | 0.0022 | 0.0025 | 0.0030 | 0.0037 | 87% |
| Sb–O | 1.963 | 1 | 0.0020 | 0.0020 | 0.0021 | 0.0024 | 0.0030 | 0.0036 | 87% |
| Sb–O | 1.963 | 1 | 0.0020 | 0.0020 | 0.0022 | 0.0024 | 0.0030 | 0.0036 | 94% |
| Sb–O | 1.964 | 1 | 0.0020 | 0.0020 | 0.0022 | 0.0024 | 0.0030 | 0.0037 | 87% |
| Sb–O | 1.970 | 1 | 0.0020 | 0.0020 | 0.0022 | 0.0025 | 0.0031 | 0.0038 | 88% |
| Sb–O | 1.971 | 1 | 0.0020 | 0.0021 | 0.0022 | 0.0025 | 0.0031 | 0.0038 | 89% |
| Sb–O | 1.972 | 1 | 0.0021 | 0.0021 | 0.0023 | 0.0027 | 0.0034 | 0.0041 | 86% |
| Sb–O | 1.973 | 1 | 0.0020 | 0.0021 | 0.0022 | 0.0025 | 0.0031 | 0.0038 | 86% |
| Sb–O | 1.974 | 1 | 0.0021 | 0.0021 | 0.0022 | 0.0025 | 0.0031 | 0.0038 | 88% |
| Sb–O | 1.975 | 1 | 0.0020 | 0.0021 | 0.0022 | 0.0026 | 0.0032 | 0.0039 | 84% |
| Sb–O | 1.975 | 1 | 0.0021 | 0.0021 | 0.0023 | 0.0027 | 0.0033 | 0.0041 | 88% |
| Sb–O | 1.976 | 1 | 0.0020 | 0.0021 | 0.0023 | 0.0026 | 0.0033 | 0.0041 | 87% |
| Sb–O | 1.976 | 1 | 0.0021 | 0.0021 | 0.0022 | 0.0025 | 0.0031 | 0.0038 | 88% |
| Sb–O | 1.977 | 1 | 0.0021 | 0.0021 | 0.0022 | 0.0026 | 0.0032 | 0.0039 | 87% |
| Sb–O | 1.981 | 1 | 0.0020 | 0.0021 | 0.0023 | 0.0027 | 0.0034 | 0.0042 | 86% |
| Sb–O | 1.984 | 1 | 0.0020 | 0.0021 | 0.0023 | 0.0026 | 0.0032 | 0.0040 | 85% |
| Sb–O | 1.985 | 1 | 0.0021 | 0.0021 | 0.0023 | 0.0026 | 0.0033 | 0.0041 | 85% |
| Sb–O | 1.986 | 1 | 0.0022 | 0.0022 | 0.0024 | 0.0028 | 0.0035 | 0.0044 | 88% |
| Sb–O | 1.987 | 1 | 0.0021 | 0.0022 | 0.0023 | 0.0027 | 0.0034 | 0.0041 | 87% |
| Sb–O | 1.987 | 1 | 0.0021 | 0.0021 | 0.0024 | 0.0028 | 0.0035 | 0.0043 | 84% |
| Sb–O | 1.988 | 1 | 0.0022 | 0.0023 | 0.0026 | 0.0030 | 0.0039 | 0.0049 | 91% |
| Sb–O | 1.988 | 1 | 0.0021 | 0.0022 | 0.0024 | 0.0027 | 0.0034 | 0.0043 | 86% |
| Sb–O | 1.989 | 1 | 0.0021 | 0.0022 | 0.0024 | 0.0028 | 0.0035 | 0.0043 | 85% |
| Sb–O | 1.989 | 1 | 0.0022 | 0.0022 | 0.0024 | 0.0028 | 0.0036 | 0.0044 | 86% |
| Sb–O | 1.989 | 1 | 0.0021 | 0.0021 | 0.0023 | 0.0026 | 0.0032 | 0.0040 | 87% |
| Sb–O | 1.990 | 1 | 0.0020 | 0.0021 | 0.0023 | 0.0026 | 0.0032 | 0.0040 | 82% |
| Sb–O | 1.994 | 1 | 0.0021 | 0.0022 | 0.0024 | 0.0028 | 0.0035 | 0.0044 | 84% |
| Sb–O | 1.999 | 1 | 0.0021 | 0.0021 | 0.0023 | 0.0026 | 0.0032 | 0.0040 | 84% |
| Sb–O | 2.000 | 1 | 0.0022 | 0.0023 | 0.0027 | 0.0032 | 0.0042 | 0.0052 | 86% |
| Sb–O | 2.000 | 1 | 0.0021 | 0.0022 | 0.0024 | 0.0027 | 0.0034 | 0.0042 | 86% |
| Sb–O | 2.004 | 1 | 0.0022 | 0.0022 | 0.0025 | 0.0028 | 0.0036 | 0.0045 | 87% |
| Sb–O | 2.006 | 1 | 0.0022 | 0.0023 | 0.0027 | 0.0033 | 0.0043 | 0.0054 | 87% |
| Sb–O | 2.007 | 1 | 0.0023 | 0.0025 | 0.0029 | 0.0035 | 0.0046 | 0.0058 | 83% |
| Sb–O | 2.008 | 1 | 0.0021 | 0.0022 | 0.0025 | 0.0028 | 0.0036 | 0.0045 | 85% |
| Sb–O | 2.015 | 1 | 0.0023 | 0.0024 | 0.0027 | 0.0032 | 0.0041 | 0.0052 | 88% |
| Sb–O | 2.016 | 1 | 0.0022 | 0.0023 | 0.0025 | 0.0029 | 0.0037 | 0.0046 | 81% |
| Sb–O | 2.016 | 1 | 0.0022 | 0.0023 | 0.0025 | 0.0029 | 0.0036 | 0.0045 | 86% |
| Sb–O | 2.017 | 1 | 0.0023 | 0.0024 | 0.0026 | 0.0030 | 0.0039 | 0.0048 | 86% |
| Sb–O | 2.017 | 1 | 0.0024 | 0.0024 | 0.0028 | 0.0033 | 0.0042 | 0.0053 | 83% |
| Sb–O | 2.019 | 1 | 0.0022 | 0.0023 | 0.0027 | 0.0031 | 0.0041 | 0.0051 | 84% |
| Sb–O | 2.023 | 1 | 0.0023 | 0.0024 | 0.0026 | 0.0030 | 0.0038 | 0.0047 | 83% |
| Sb–O | 2.024 | 1 | 0.0023 | 0.0024 | 0.0028 | 0.0034 | 0.0044 | 0.0055 | 86% |
| Sb–O | 2.032 | 1 | 0.0024 | 0.0025 | 0.0028 | 0.0033 | 0.0043 | 0.0054 | 84% |
| Sb–O | 2.036 | 1 | 0.0025 | 0.0026 | 0.0030 | 0.0037 | 0.0048 | 0.0061 | 85% |
| Sb–O | 2.038 | 1 | 0.0023 | 0.0024 | 0.0028 | 0.0033 | 0.0043 | 0.0054 | 81% |
| Sb–O | 2.038 | 1 | 0.0024 | 0.0026 | 0.0030 | 0.0036 | 0.0047 | 0.0059 | 83% |
| Sb–O | 2.072 | 1 | 0.0026 | 0.0029 | 0.0035 | 0.0044 | 0.0059 | 0.0075 | 77% |
| Sb–O | 2.074 | 1 | 0.0028 | 0.0030 | 0.0036 | 0.0045 | 0.0061 | 0.0077 | 80% |
| Sb–O | 2.076 | 1 | 0.0028 | 0.0030 | 0.0036 | 0.0045 | 0.0060 | 0.0077 | 81% |
| Sb–O | 2.077 | 1 | 0.0027 | 0.0029 | 0.0033 | 0.0041 | 0.0054 | 0.0068 | 77% |
| Sb–O | 2.119 | 1 | 0.0028 | 0.0031 | 0.0039 | 0.0049 | 0.0067 | 0.0086 | 77% |
| Sb–O | 2.136 | 1 | 0.0031 | 0.0036 | 0.0048 | 0.0063 | 0.0088 | 0.0114 | 73% |
| Sb–O | 2.144 | 1 | 0.0031 | 0.0037 | 0.0050 | 0.0065 | 0.0091 | 0.0118 | 71% |
| Sb–O | 2.180 | 1 | 0.0034 | 0.0039 | 0.0051 | 0.0067 | 0.0093 | 0.0121 | 70% |
| Sb–O | 2.187 | 1 | 0.0034 | 0.0038 | 0.0050 | 0.0066 | 0.0091 | 0.0118 | 71% |
| Sb–O | 2.193 | 1 | 0.0031 | 0.0036 | 0.0048 | 0.0063 | 0.0087 | 0.0113 | 67% |
| Sb–O | 2.336 | 1 | 0.0037 | 0.0051 | 0.0077 | 0.0106 | 0.0151 | 0.0198 | 48% |
| Sb–O | 2.344 | 1 | 0.0039 | 0.0052 | 0.0078 | 0.0108 | 0.0154 | 0.0202 | 52% |
| Sb–O | 2.359 | 1 | 0.0043 | 0.0055 | 0.0082 | 0.0113 | 0.0162 | 0.0212 | 53% |
| Sb–O | 2.363 | 1 | 0.0049 | 0.0069 | 0.0109 | 0.0153 | 0.0222 | 0.0292 | 44% |
| Sb–O | 2.396 | 1 | 0.0037 | 0.0050 | 0.0075 | 0.0104 | 0.0148 | 0.0194 | 47% |
| Sb–O | 2.408 | 1 | 0.0042 | 0.0060 | 0.0094 | 0.0131 | 0.0190 | 0.0250 | 33% |
| Sb–O | 2.429 | 1 | 0.0043 | 0.0060 | 0.0093 | 0.0129 | 0.0187 | 0.0245 | 36% |

Where a shell is narrow, a measurement sees its thermal σ² and the static variance of its lengths added together. By kind, and split at any gap of over 0.2 Å, these are:

| Pair | Contacts in the primitive cell | Mean length (Å) | Static variance (Å²) | Thermal σ² at 20 K (Å²) | At 300 K | Range of lengths (Å) | Range of σ² at 300 K |
| --- | --- | --- | --- | --- | --- | --- | --- |
| Zn–O | 9 | 2.032 | 0.0046 | 0.0034 | 0.0061 | 1.916 to 2.139 | 0.0035 to 0.0105 |
| Sb–O | 82 | 2.030 | 0.0147 | 0.0024 | 0.0038 | 1.887 to 2.429 | 0.0018 to 0.0153 |

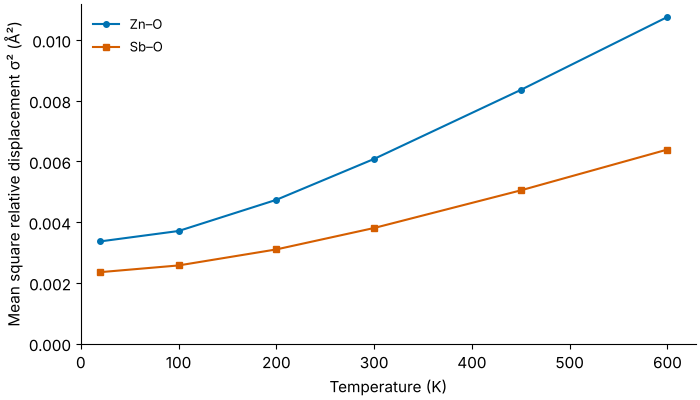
The mean σ² of each kind of near contact in S4. A stiff bond has a small value that rises slowly.

#### Pair distribution

Every pair within 13.5 Å adds a Gaussian of variance σ² at its distance. With ρᵢⱼ(r) the pairs of two elements per Å and per atom, each counted from both of its atoms, ρ the atoms per Å³ and w an element's weight, G(r) = Σ wᵢ·wⱼ·ρᵢⱼ(r)/(⟨w⟩²·r) − 4πr·ρ. Here ρ = 1/16.790. For X-rays w is taken as the atomic number, and for neutrons it is the natural element's scattering length in pymatgen's table. At 300 K, in 1/Å²:

| r (Å) | X-rays | neutrons |
| --- | --- | --- |
| 1.20 | −0.90 | −0.90 |
| 1.30 | −0.97 | −0.97 |
| 1.40 | −1.05 | −1.05 |
| 1.50 | −1.12 | −1.12 |
| 1.60 | −1.20 | −1.20 |
| 1.70 | −1.27 | −1.27 |
| 1.80 | −1.29 | −1.25 |
| 1.90 | 0.80 | 2.02 |
| 2.00 | 2.95 | 5.39 |
| 2.10 | −0.38 | 0.36 |
| 2.20 | −1.24 | −0.98 |
| 2.30 | −1.45 | −1.28 |
| 2.40 | −1.51 | −1.16 |
| 2.50 | −1.57 | −0.69 |
| 2.60 | −1.59 | −0.24 |
| 2.70 | −1.60 | 0.02 |
| 2.80 | −1.58 | 0.45 |
| 2.90 | −1.57 | 0.73 |
| 3.00 | −1.59 | 0.36 |
| 3.10 | −1.53 | −0.23 |
| 3.20 | −1.31 | −0.57 |
| 3.30 | −0.14 | −0.50 |
| 3.40 | 1.59 | −0.17 |
| 3.50 | 2.51 | −0.02 |
| 3.60 | 3.59 | 0.11 |
| 3.70 | 3.06 | −0.15 |
| 3.80 | 2.29 | −0.39 |
| 3.90 | 1.77 | −0.43 |
| 4.00 | 1.39 | −0.32 |
| 4.10 | 1.02 | −0.16 |
| 4.20 | 0.76 | −0.05 |
| 4.30 | 0.58 | 0.12 |
| 4.40 | 0.58 | 0.60 |
| 4.50 | 0.38 | 0.85 |
| 4.60 | −0.05 | 0.64 |
| 4.70 | −0.33 | 0.43 |
| 4.80 | −0.59 | 0.20 |
| 4.90 | −0.86 | −0.07 |
| 5.00 | −0.96 | −0.23 |
| 5.10 | −1.01 | −0.21 |
| 5.20 | −1.23 | −0.11 |
| 5.30 | −1.50 | −0.05 |
| 5.40 | −1.68 | −0.04 |
| 5.50 | −1.67 | −0.05 |
| 5.60 | −1.52 | −0.12 |
| 5.70 | −1.30 | −0.16 |
| 5.80 | −1.00 | −0.09 |
| 5.90 | −0.82 | −0.07 |
| 6.00 | −0.74 | −0.17 |
| 6.10 | −0.39 | −0.21 |
| 6.20 | 0.31 | −0.13 |
| 6.30 | 1.23 | 0.03 |
| 6.40 | 1.98 | 0.22 |
| 6.50 | 1.98 | 0.27 |
| 6.60 | 1.36 | 0.12 |
| 6.70 | 0.80 | −0.07 |
| 6.80 | 0.63 | −0.12 |
| 6.90 | 0.59 | 0.00 |
| 7.00 | 0.47 | 0.16 |
| 7.10 | 0.41 | 0.24 |
| 7.20 | 0.58 | 0.26 |
| 7.30 | 0.91 | 0.25 |
| 7.40 | 1.08 | 0.21 |
| 7.50 | 0.96 | 0.13 |
| 7.60 | 0.68 | 0.08 |
| 7.70 | 0.25 | 0.07 |
| 7.80 | −0.20 | 0.08 |
| 7.90 | −0.53 | 0.06 |
| 8.00 | −0.75 | −0.05 |

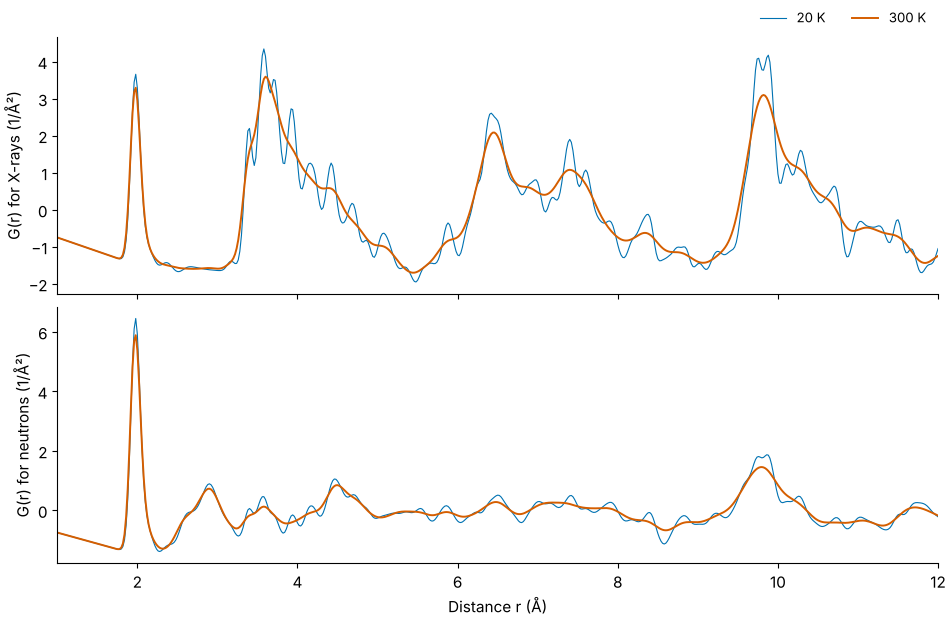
The reduced pair distribution function of S4 at 20 and 300 K, weighted for X-rays and for neutrons. The peaks' widths come from harmonic vibration alone, with no instrument's blur.

#### Kinetic energies and isotopes

An atom's kinetic energy K is half of its share of every mode's energy, and its mean force constant is its mass times its mean square angular frequency. K exceeds the classical 3kT/2 by an amount that, when hot, goes as the force constant over the mass, so among one element's sites the stiffest draws the heavy isotopes most. Modes too soft to count elsewhere are given their classical energy here. For a nominal isotope one unit heavier than the element's mean mass m, whether or not it has one, ln β = (K/kT − 3/2)/(m + 1), to first order in the mass. For the first site below at 300 K that is (53.292/25.852 − 1.5)/(16.00 + 1) = 33.03×10⁻³. Between two phases at equilibrium the difference of their 1000 ln β is the vibrational part of the fractionation, per thousand. In the heaviest elements the nucleus's size matters more.

| Element | Atoms | Nearest neighbour (Å) | K at 20 K (meV) | K at 300 K | K at 600 K | Force constant (N/m) | 1000 ln β at 300 K | At 600 K |
| --- | --- | --- | --- | --- | --- | --- | --- | --- |
| O | 1 | 1.985 | 39.291 | 53.292 | 85.485 | 208 | 33.03 | 9.02 |
| O | 1 | 1.987 | 40.159 | 53.662 | 85.629 | 211 | 33.87 | 9.19 |
| O | 1 | 1.887 | 34.130 | 52.739 | 85.461 | 211 | 31.77 | 8.99 |
| O | 1 | 1.925 | 36.651 | 51.890 | 84.692 | 187 | 29.84 | 8.12 |
| O | 1 | 1.976 | 37.838 | 53.144 | 85.497 | 210 | 32.69 | 9.03 |
| O | 1 | 1.919 | 33.387 | 50.949 | 84.279 | 177 | 27.70 | 7.65 |
| O | 1 | 1.957 | 36.907 | 52.824 | 85.343 | 206 | 31.96 | 8.86 |
| O | 1 | 1.971 | 37.435 | 52.503 | 85.065 | 197 | 31.23 | 8.54 |
| O | 1 | 1.975 | 41.754 | 55.097 | 86.552 | 237 | 37.14 | 10.24 |
| O | 1 | 1.948 | 35.801 | 52.386 | 85.130 | 201 | 30.97 | 8.62 |
| O | 1 | 2.016 | 41.611 | 54.335 | 86.007 | 221 | 35.40 | 9.62 |
| O | 1 | 1.988 | 38.226 | 52.861 | 85.252 | 202 | 32.05 | 8.76 |
| O | 1 | 1.947 | 36.539 | 51.640 | 84.532 | 183 | 29.27 | 7.94 |
| O | 1 | 2.023 | 39.030 | 52.117 | 84.676 | 185 | 30.35 | 8.10 |
| O | 1 | 2.016 | 39.127 | 52.974 | 85.241 | 201 | 32.30 | 8.74 |
| O | 1 | 1.963 | 39.370 | 53.409 | 85.531 | 209 | 33.29 | 9.07 |
| O | 1 | 1.989 | 37.567 | 52.250 | 84.870 | 191 | 30.66 | 8.32 |
| O | 1 | 1.922 | 41.488 | 55.688 | 87.076 | 253 | 38.48 | 10.83 |
| O | 1 | 1.948 | 39.009 | 53.838 | 85.894 | 220 | 34.27 | 9.49 |
| O | 1 | 1.973 | 39.026 | 52.926 | 85.232 | 201 | 32.19 | 8.73 |
| O | 1 | 1.958 | 40.629 | 54.265 | 86.011 | 222 | 35.24 | 9.62 |
| O | 1 | 1.926 | 38.329 | 53.404 | 85.637 | 213 | 33.28 | 9.19 |
| O | 1 | 1.951 | 38.642 | 53.443 | 85.638 | 213 | 33.37 | 9.20 |
| O | 1 | 1.962 | 37.338 | 52.985 | 85.389 | 206 | 32.33 | 8.91 |
| O | 1 | 1.953 | 39.312 | 53.725 | 85.733 | 215 | 34.01 | 9.30 |
| O | 1 | 1.952 | 39.801 | 54.429 | 86.263 | 231 | 35.62 | 9.91 |
| O | 1 | 1.974 | 39.979 | 53.667 | 85.665 | 213 | 33.88 | 9.23 |
| O | 1 | 1.964 | 39.171 | 53.586 | 85.692 | 214 | 33.70 | 9.26 |
| O | 1 | 1.989 | 42.107 | 55.261 | 86.610 | 238 | 37.51 | 10.30 |
| O | 1 | 2.000 | 35.484 | 51.712 | 84.650 | 187 | 29.43 | 8.07 |
| O | 1 | 1.924 | 38.204 | 53.568 | 85.793 | 218 | 33.65 | 9.37 |
| O | 1 | 1.990 | 43.041 | 55.800 | 86.919 | 246 | 38.73 | 10.65 |
| O | 1 | 1.972 | 35.736 | 51.171 | 84.279 | 176 | 28.20 | 7.65 |
| O | 1 | 1.984 | 41.645 | 54.898 | 86.397 | 232 | 36.68 | 10.06 |
| O | 1 | 2.000 | 39.722 | 53.156 | 85.332 | 203 | 32.72 | 8.85 |
| O | 1 | 2.017 | 37.209 | 51.515 | 84.397 | 178 | 28.98 | 7.78 |
| O | 1 | 1.937 | 40.309 | 54.196 | 86.022 | 223 | 35.08 | 9.63 |
| O | 1 | 1.938 | 41.078 | 54.387 | 86.126 | 226 | 35.52 | 9.75 |
| Zn | 1 | 1.916 | 17.092 | 41.913 | 79.174 | 170 | 1.83 | 0.47 |
| Zn | 1 | 1.990 | 15.810 | 41.342 | 78.867 | 137 | 1.49 | 0.38 |
| Sb | 1 | 1.957 | 15.398 | 41.821 | 79.157 | 315 | 0.96 | 0.25 |
| Sb | 1 | 1.919 | 15.747 | 42.334 | 79.452 | 375 | 1.12 | 0.30 |
| Sb | 1 | 1.947 | 15.374 | 41.973 | 79.244 | 333 | 1.01 | 0.27 |
| Sb | 1 | 1.985 | 15.523 | 41.734 | 79.100 | 303 | 0.93 | 0.24 |
| Sb | 1 | 1.887 | 14.963 | 42.169 | 79.371 | 360 | 1.07 | 0.29 |
| Sb | 1 | 1.988 | 15.163 | 41.697 | 79.082 | 300 | 0.92 | 0.24 |
| Sb | 1 | 1.953 | 15.551 | 41.994 | 79.251 | 334 | 1.01 | 0.27 |
| Sb | 1 | 1.971 | 15.458 | 41.979 | 79.245 | 333 | 1.01 | 0.27 |
| Sb | 1 | 1.922 | 15.540 | 41.898 | 79.202 | 324 | 0.98 | 0.26 |
| Sb | 1 | 1.945 | 15.622 | 41.912 | 79.207 | 325 | 0.99 | 0.26 |
| Sb | 1 | 1.938 | 15.881 | 42.033 | 79.274 | 339 | 1.03 | 0.27 |
| Sb | 1 | 1.963 | 15.349 | 41.866 | 79.181 | 320 | 0.97 | 0.26 |
| Sb | 1 | 1.952 | 15.575 | 42.069 | 79.297 | 344 | 1.04 | 0.27 |
| Sb | 1 | 1.975 | 15.557 | 41.839 | 79.162 | 316 | 0.96 | 0.25 |
| Sb | 1 | 1.952 | 15.862 | 41.974 | 79.237 | 331 | 1.01 | 0.26 |
| Sb | 1 | 1.924 | 15.608 | 41.945 | 79.226 | 329 | 1.00 | 0.26 |
| Sb | 1 | 1.926 | 15.535 | 41.842 | 79.168 | 317 | 0.97 | 0.25 |
| Sb | 1 | 1.951 | 15.465 | 41.917 | 79.212 | 326 | 0.99 | 0.26 |
| Sb | 1 | 1.976 | 15.008 | 41.795 | 79.144 | 312 | 0.95 | 0.25 |
| Sb | 1 | 1.964 | 14.611 | 41.552 | 79.007 | 285 | 0.87 | 0.23 |
| Sb | 1 | 1.925 | 15.455 | 42.083 | 79.309 | 346 | 1.04 | 0.28 |
| Sb | 1 | 1.973 | 15.381 | 41.956 | 79.233 | 331 | 1.00 | 0.26 |
| Sb | 1 | 1.937 | 15.542 | 41.893 | 79.195 | 323 | 0.98 | 0.26 |
| Sb | 1 | 1.948 | 15.327 | 41.835 | 79.166 | 317 | 0.96 | 0.25 |

### Limits

As a test, six supercells were drawn from the harmonic phonons' own distribution of displacements, with zero-point motion. This is the rms force that the harmonic constants miss in them, as a share of the whole, at the first of 100, 300 and 600 K where it passes 40%. The test's supercell is smaller than the phonons', and has harmonic constants of its own. A large share need not shift an element's mean frequency much.

| T (K) | All atoms of S4 | O | Zn | Sb |
| --- | --- | --- | --- | --- |
| 600 | 38% | 39% | 42% | 37% |

The motion is harmonic, so the peaks are symmetric. These values have no error bar of their own. With the force constants interpolated between the supercell's own wave vectors, S4 has imaginary modes down to 0.17i THz, which are left out of any sum that meets them. At q = (−1/17, −1/17, −4/17) in the conventional cell's reciprocal axes, interpolation gives 0.17i THz, and a supercell that holds that wave vector gives 0.36 THz. So that mode is an artefact of the interpolation. For Zn in S4 42% of the rms force isn't harmonic at 600 K, so that element's motion is rough from there. No separate long-range electric term is added to the phonons, so the splitting of longitudinal from transverse optical modes is missing at Γ and rough near it.

## Optical properties of ZnSb12O19 in polymorph S4

Values are for ordering S4 (P1) alone. It stands for 100% of this polymorph's weight at 300 K, which includes any orderings that have no DFT of their own.

#### Set-up

The cell has 64 atoms, and these vectors in Å, which fix the axes x, y and z and all fractional coordinates: a₁ = (9.7748, -0.0039, -0.0156); a₂ = (1.9114, 9.7237, -0.0076); a₃ = (4.0835, 4.1549, 11.3739). The ground state is that of r²SCAN+rVV10 in VASP, at 600 eV on a 2×2×2 mesh, with 612 valence electrons.

```
       N       E                     dE             d eps       ncg     rms          rms(c)
DAV:   1    -0.933799521386E+03   -0.93380E+03   -0.14160E+01 10736   0.326E+01    0.408E+00
DAV:   2    -0.933711934021E+03    0.87587E-01   -0.20193E+00 11016   0.200E+01    0.175E+00
DAV:   3    -0.933741826661E+03   -0.29893E-01   -0.66182E-01 11648   0.671E+00    0.115E+00
DAV:   4    -0.933752929441E+03   -0.11103E-01   -0.13718E-01 11600   0.346E+00    0.113E+00
DAV:   5    -0.933759049834E+03   -0.61204E-02   -0.34154E-02 11648   0.131E+00    0.862E-01
DAV:   6    -0.933756065317E+03    0.29845E-02   -0.32715E-02 11648   0.200E+00    0.372E-01
DAV:   7    -0.933756707882E+03   -0.64257E-03   -0.90004E-03 11648   0.856E-01    0.179E-01
DAV:   8    -0.933756756566E+03   -0.48683E-04   -0.19010E-03 10880   0.313E-01    0.137E-01
DAV:   9    -0.933756669408E+03    0.87158E-04   -0.82718E-04  8144   0.238E-01    0.577E-02
DAV:  10    -0.933756620486E+03    0.48921E-04   -0.33570E-04  6680   0.153E-01    0.261E-02
DAV:  11    -0.933756574624E+03    0.45862E-04   -0.20679E-04  6800   0.123E-01    0.185E-02
DAV:  12    -0.933756576342E+03   -0.17173E-05   -0.57783E-05  5072   0.104E-01
   1 F= -.93375658E+03 E0= -.93375658E+03  d E =-.307871E-29
```

Its density was then held while many empty bands were found on other meshes. ε₂ is the sum of the squared dipoles of all the vertical transitions at each energy, broadened by Gaussians of 0.1 eV, since tetrahedra need too much memory in so large a cell. This treats electrons and holes as independent, so it has no excitons, no local fields and no transitions that need a phonon. These are the optical run's main settings.

```
ENCUT = 600
NBANDS = 607
ISMEAR = 0
SIGMA = 0.1
METAGGA = R2SCAN
LUSE_VDW = True
BPARAM = 11.95
CPARAM = 0.0093
ICHARG = 11
LOPTICS = True
OMEGAMAX = 120
NEDOS = 12001
CSHIFT = 1e-06
```

#### Convergence

On the 1×1×1 mesh VASP's real part begins with the static tensor:

```
  frequency dependent      REAL DIELECTRIC FUNCTION (independent particle, no local field effects) density-density
     E(ev)        X           Y           Z
    0.000000    5.023642    5.250666    4.761447
```

On the 2×2×2 mesh VASP's real part begins with the static tensor:

```
  frequency dependent      REAL DIELECTRIC FUNCTION (independent particle, no local field effects) density-density
     E(ev)        X           Y           Z
    0.000000    4.893328    4.913645    4.750391
```

| Mesh | Distinct points | Bands | Complete to (eV) | Least direct gap (eV) | ε₁(0) along x | Along y | Along z | Mean |
| --- | --- | --- | --- | --- | --- | --- | --- | --- |
| 1×1×1 | 1 | 608 | 23.55 | 3.032 | 5.023 | 5.250 | 4.761 | 5.011 |
| 2×2×2 | 8 | 608 | 23.45 | 3.010 | 4.893 | 4.913 | 4.750 | 4.852 |

A run is complete up to its top band's lowest level, measured from the valence top. VASP rounds the number of bands up to suit its processors, so two meshes can have unlike numbers. The finer mesh is the one used from here on. As a check, the static limit was also summed directly from the dipoles at the mesh's points, as ε = 1 + (8π e²/V) Σ w r²/ΔE, where r² is the squared dipole as a mean over x, y and z, with e² = 14.400 eV Å, V = 1081.94 Å³ and w each point's weight with its spins. That gives 4.852, against 4.852 from VASP. Up to 21 eV, where both runs are complete, this sum is 4.918 on the coarser mesh and 4.759 on the finer. The table shows how this sum and the oscillator strengths build up with the transitions' energy.

| Up to (eV) | ε₁(0) so far | Electrons' worth of strength |
| --- | --- | --- |
| 4 | 1.307 | 3.27 |
| 5 | 2.011 | 14.54 |
| 6 | 2.671 | 30.18 |
| 7 | 3.205 | 47.84 |
| 8 | 3.584 | 64.47 |
| 9 | 3.855 | 79.72 |
| 10 | 4.037 | 92.54 |
| 11 | 4.168 | 103.85 |
| 12 | 4.278 | 115.21 |
| 14 | 4.468 | 140.31 |
| 16 | 4.599 | 163.33 |
| 18 | 4.685 | 182.62 |
| 20 | 4.739 | 198.00 |
| 22 | 4.776 | 210.45 |
| 24 | 4.799 | 220.12 |
| 26 | 4.811 | 225.78 |
| 28 | 4.815 | 228.17 |
| 30 | 4.816 | 229.12 |
| all | 4.852 | 278.65 |

A complete set of bands would give about the cell's 612 electrons, so 333 are missing, all in transitions above 23.45 eV. One electron's strength at the energy ΔE adds (4π e² ħ²/mV)/ΔE² = 1.27 eV²/ΔE² to the static permittivity. So the permittivity here is too low, by at most 333 × 1.27/23.45² = 0.77, and by less as far as those transitions lie higher.

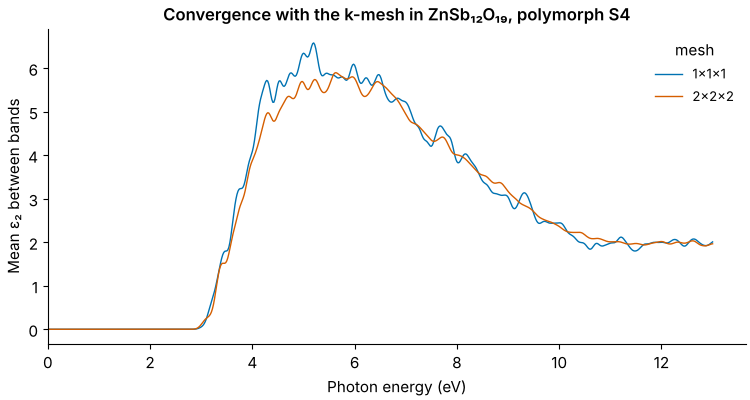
The mean ε₂ of transitions between bands on each k-mesh, as calculated, with no shift and no further smoothing.

#### The gap

The band edges were sought on the finer mesh and in a further run at the held density, at Γ and at the band edges' own points. These are VASP's levels in eV round the gap, where the edges and the least direct gap lie.

```
 k-point     2 :       0.0000    0.0000    0.0000
  band No.  band energies     occupation
    305       3.1021      2.00000
    306       3.2455      2.00000
    307       6.2777      0.00000
    308       6.4111      0.00000
 k-point     1 :       0.5000    0.5000    0.0000
  band No.  band energies     occupation
    305       3.1037      2.00000
    306       3.1814      2.00000
    307       6.1917      0.00000
    308       6.5395      0.00000
```

So r²SCAN+rVV10 has the valence top at Γ and the conduction bottom at (0.5, 0.5, 0), and its gap is 6.1917 − 3.2455 = 2.946 eV. The least direct gap is 3.010 eV, at (0.5, 0.5, 0).

A semilocal functional tends to make gaps too narrow, so the levels were calculated again in the hybrid HSE06. A gap needs fewer k-points than a spectrum does. It was run at 500 eV on a 2×2×1 mesh, with the band edges' own points added at no weight where the mesh lacks them. r²SCAN was run first with the same settings and no rVV10, to give the starting orbitals and a gap to compare with.

```
 k-point     1 :       0.0000    0.0000    0.0000
  band No.  band energies     occupation
    305       3.1202      2.00000
    306       3.2615      2.00000
    307       6.3347      0.00000
    308       6.4743      0.00000
 k-point     4 :       0.5000    0.5000    0.0000
  band No.  band energies     occupation
    305       3.1211      2.00000
    306       3.1994      2.00000
    307       6.2477      0.00000
    308       6.5939      0.00000
```

Its gap is 6.2477 − 3.2615 = 2.986 eV, and its least direct gap among these few points 3.048 eV. The hybrid then took these settings and cycles.

```
ENCUT = 500
NBANDS = 352
GGA = PE
LHFCALC = True
HFSCREEN = 0.20787
PRECFOCK = Fast
```

```
       N       E                     dE             d eps       ncg     rms          rms(c)
DAV:   1    -0.468667209853E+03   -0.46867E+03   -0.13055E+01  6512   0.341E+01    0.123E+00
DAV:   2    -0.468871451169E+03   -0.20424E+00   -0.15252E+00  6864   0.852E+00    0.150E+00
DAV:   3    -0.468877923096E+03   -0.64719E-02   -0.11443E-01  6672   0.264E+00    0.128E+00
DAV:   4    -0.468878093314E+03   -0.17022E-03   -0.28472E-02  5104   0.140E+00    0.959E-01
DAV:   5    -0.468877925073E+03    0.16824E-03   -0.43128E-03  2800   0.635E-01    0.728E-01
DAV:   6    -0.468877831291E+03    0.93783E-04   -0.27454E-03  2624   0.603E-01    0.542E-01
DAV:   7    -0.468877839947E+03   -0.86566E-05   -0.22500E-03  2480   0.631E-01
   1 F= -.46887784E+03 E0= -.46887784E+03  d E =-.582044E-13
```

These are its levels at every point that was run.

```
 k-point     1 :       0.0000    0.0000    0.0000
  band No.  band energies     occupation
    305       2.6513      2.00000
    306       2.8255      2.00000
    307       6.5517      0.00000
    308       6.6931      0.00000
 k-point     2 :       0.5000    0.0000    0.0000
  band No.  band energies     occupation
    305       2.6662      2.00000
    306       2.7390      2.00000
    307       6.5205      0.00000
    308       6.7625      0.00000
 k-point     3 :       0.0000    0.5000    0.0000
  band No.  band energies     occupation
    305       2.6508      2.00000
    306       2.7177      2.00000
    307       6.6285      0.00000
    308       6.6996      0.00000
 k-point     4 :       0.5000    0.5000    0.0000
  band No.  band energies     occupation
    305       2.6508      2.00000
    306       2.7460      2.00000
    307       6.4519      0.00000
    308       6.8092      0.00000
 k-point     5 :       0.3333    0.0000    0.5000
  band No.  band energies     occupation
    305       2.6684      2.00000
    306       2.7265      2.00000
    307       6.5106      0.00000
    308       6.7526      0.00000
```

The valence top lies at Γ and the conduction bottom at (0.5, 0.5, 0), so the gap is 6.4519 − 2.8255 = 3.626 eV. Among these points the least direct gap is 3.706 eV, at (0.5, 0.5, 0). At the same settings the hybrid thus changes the gap by +0.640 eV. Those settings, with no rVV10, a lower cutoff and fewer points, take the gap from r²SCAN+rVV10's 2.946 to 2.986 eV, which no error bar here covers. Against the gap of the spectrum's own bands, HSE06's lies 3.6264 − 2.9462 = 0.6802 eV higher. Moving all their empty levels up by that puts their least direct gap at 3.010 + 0.680 = 3.69 eV.

For an error bar both were run again on a 1×1×1 mesh. First r²SCAN, then HSE06:

```
 k-point     1 :       0.0000    0.0000    0.0000
  band No.  band energies     occupation
    305       3.1245      2.00000
    306       3.2677      2.00000
    307       6.3351      0.00000
    308       6.4782      0.00000
 k-point     2 :       0.3333    0.0000    0.5000
  band No.  band energies     occupation
    305       3.1481      2.00000
    306       3.1841      2.00000
    307       6.2961      0.00000
    308       6.5320      0.00000
```

```
 k-point     1 :       0.0000    0.0000    0.0000
  band No.  band energies     occupation
    305       2.6450      2.00000
    306       2.8169      2.00000
    307       6.5647      0.00000
    308       6.7060      0.00000
 k-point     2 :       0.3333    0.0000    0.5000
  band No.  band energies     occupation
    305       2.6695      2.00000
    306       2.7263      2.00000
    307       6.5106      0.00000
    308       6.7557      0.00000
```

Here the gaps are 6.2961 − 3.2677 = 3.028 eV and 6.5106 − 2.8169 = 3.694 eV, so the hybrid's change is +0.665 eV. HSE06's gaps on the two meshes differ by |3.6264 − 3.6937| = 0.0673 eV.

Heavy atoms' orbitals make up part of the band edges, so r²SCAN was also run with spinors and spin–orbit coupling, self-consistently on a 2×2×1 mesh with the band edges' own points added. Without the coupling it gave edges that are already printed above. These are the edges with it, where each level holds one electron.

```
 k-point     1 :       0.0000    0.0000    0.0000
  band No.  band energies     occupation
    609       3.1128      1.00000
    610       3.1128      1.00000
    611       3.2545      1.00000
    612       3.2546      1.00000
    613       6.3093      0.00000
    614       6.3093      0.00000
    615       6.4499      0.00000
    616       6.4499      0.00000
 k-point     4 :       0.5000    0.5000    0.0000
  band No.  band energies     occupation
    609       3.1140      1.00000
    610       3.1140      1.00000
    611       3.1922      1.00000
    612       3.1922      1.00000
    613       6.2264      0.00000
    614       6.2264      0.00000
    615       6.5569      0.00000
    616       6.5569      0.00000
```

The gap goes from 6.2477 − 3.2615 = 2.986 eV to 6.2264 − 3.2546 = 2.972 eV, a change of -0.014 eV. Added to HSE06's gap, that gives 3.61 eV. The spectrum below leaves the coupling out.

#### Which transitions are allowed

A transition's oscillator strength along an axis is f = ΔE |r|² / (ħ²/2m), with r the dipole between its two states, read from VASP's file WAVEDER. It is added up over degenerate levels, for one spin. ħ²/2m is 3.810 eV Å². Here and below, physical constants are CODATA's. V1 is the highest filled band and C1 the lowest empty one. Here a transition counts as allowed if f reaches 0.05 along some axis, as forbidden if it stays under 0.001, and as weak in between. These are the lowest at the points of the further run, among those from at most the 11 highest filled bands to at most the 7 lowest empty ones, with r²SCAN+rVV10's own energies.

At (0.5, 0.5, 0):

| ΔE (eV) | From | To | r² along x, y, z (Å²) | f along x | f along y | f along z | Kind |
| --- | --- | --- | --- | --- | --- | --- | --- |
| 3.010 | V1 (O p 62%, Sb s 17% and Sb p 16%) | C1 (Sb p 48%, O p 26% and Sb d 10%) | 0.0261, 0.0010, 0.1321 | 0.0206 | 0.0008 | 0.1044 | allowed |
| 3.088 | V2 (O p 62%, Sb s 17% and Sb p 16%) | C1 (Sb p 48%, O p 26% and Sb d 10%) | 0.0307, 0.0097, 0.0046 | 0.0249 | 0.0078 | 0.0037 | weak |
| 3.203 | V3 (O p 64%, Sb s 16% and Sb p 14%) | C1 (Sb p 48%, O p 26% and Sb d 10%) | 0.0170, 0.0305, 0.0002 | 0.0143 | 0.0257 | 0.0002 | weak |
| 3.232 | V4 (O p 63%, Sb p 16% and Sb s 15%) | C1 (Sb p 48%, O p 26% and Sb d 10%) | 0.0014, 0.0005, 0.0419 | 0.0012 | 0.0004 | 0.0355 | weak |
| 3.358 | V1 (O p 62%, Sb s 17% and Sb p 16%) | C2 (Sb p 52% and O p 23%) | 0.0397, 0.0088, 0.0429 | 0.0350 | 0.0077 | 0.0378 | weak |
| 3.369 | V5 (O p 61%, Sb s 17% and Sb p 17%) | C1 (Sb p 48%, O p 26% and Sb d 10%) | 0.3367, 0.0704, 0.0057 | 0.2977 | 0.0623 | 0.0050 | allowed |
| 3.386 | V1 (O p 62%, Sb s 17% and Sb p 16%) | C3 (Sb p 47% and O p 27%) | 0.0644, 0.0020, 0.0433 | 0.0572 | 0.0018 | 0.0385 | allowed |
| 3.411 | V6 (O p 65%, Sb p 15% and Sb s 13%) | C1 (Sb p 48%, O p 26% and Sb d 10%) | 0.0588, 0.0072, 0.0060 | 0.0527 | 0.0064 | 0.0054 | allowed |
| 3.436 | V2 (O p 62%, Sb s 17% and Sb p 16%) | C2 (Sb p 52% and O p 23%) | 0.1094, 0.0077, 0.1647 | 0.0987 | 0.0069 | 0.1485 | allowed |
| 3.460 | V7 (O p 64%, Sb p 16% and Sb s 15%) | C1 (Sb p 48%, O p 26% and Sb d 10%) | 0.0043, 0.0009, 0.0222 | 0.0039 | 0.0008 | 0.0202 | weak |
| 3.464 | V2 (O p 62%, Sb s 17% and Sb p 16%) | C3 (Sb p 47% and O p 27%) | 0.0204, 0.0006, 0.0426 | 0.0186 | 0.0006 | 0.0387 | weak |
| 3.550 | V3 (O p 64%, Sb s 16% and Sb p 14%) | C2 (Sb p 52% and O p 23%) | 0.0001, 0.0011, 0.0820 | 0.0001 | 0.0010 | 0.0764 | allowed |

At Γ:

| ΔE (eV) | From | To | r² along x, y, z (Å²) | f along x | f along y | f along z | Kind |
| --- | --- | --- | --- | --- | --- | --- | --- |
| 3.032 | V1 (O p 60%, Sb s 19% and Sb p 17%) | C1 (Sb p 51% and O p 22%) | 0.0024, 0.0177, 0.0037 | 0.0019 | 0.0141 | 0.0030 | weak |
| 3.166 | V1 (O p 60%, Sb s 19% and Sb p 17%) | C2 (Sb p 48% and O p 24%) | 0.0195, 0.0014, 0.0024 | 0.0162 | 0.0011 | 0.0020 | weak |
| 3.176 | V2 (O p 61%, Sb s 17% and Sb p 17%) | C1 (Sb p 51% and O p 22%) | 0.0221, 0.0415, 0.0549 | 0.0184 | 0.0346 | 0.0457 | weak |
| 3.212 | V1 (O p 60%, Sb s 19% and Sb p 17%) | C3 (Sb p 50%, O p 25% and Sb d 10%) | 0.0375, 0.0246, 0.0205 | 0.0316 | 0.0208 | 0.0173 | weak |
| 3.244 | V3 (O p 61%, Sb s 17% and Sb p 16%) | C1 (Sb p 51% and O p 22%) | 0.0008, 0.0008, 0.0118 | 0.0007 | 0.0007 | 0.0100 | weak |
| 3.280 | V4 (O p 65%, Sb s 15% and Sb p 15%) | C1 (Sb p 51% and O p 22%) | 0.0438, 0.0224, 0.0046 | 0.0377 | 0.0193 | 0.0040 | weak |
| 3.309 | V2 (O p 61%, Sb s 17% and Sb p 17%) | C2 (Sb p 48% and O p 24%) | 0.0296, 0.0243, 0.0034 | 0.0257 | 0.0211 | 0.0029 | weak |
| 3.332 | V5 (O p 62%, Sb s 17% and Sb p 16%) | C1 (Sb p 51% and O p 22%) | 0.0235, 0.1877, 0.0007 | 0.0205 | 0.1641 | 0.0006 | allowed |
| 3.355 | V2 (O p 61%, Sb s 17% and Sb p 17%) | C3 (Sb p 50%, O p 25% and Sb d 10%) | 0.0334, 0.0005, 0.0025 | 0.0294 | 0.0005 | 0.0022 | weak |
| 3.377 | V3 (O p 61%, Sb s 17% and Sb p 16%) | C2 (Sb p 48% and O p 24%) | 0.0572, 0.0014, 0.0647 | 0.0507 | 0.0012 | 0.0574 | allowed |
| 3.413 | V4 (O p 65%, Sb s 15% and Sb p 15%) | C2 (Sb p 48% and O p 24%) | 0.0090, 0.0047, 0.0022 | 0.0081 | 0.0042 | 0.0020 | weak |
| 3.423 | V3 (O p 61%, Sb s 17% and Sb p 16%) | C3 (Sb p 50%, O p 25% and Sb d 10%) | 0.0010, 0.0714, 0.0199 | 0.0009 | 0.0642 | 0.0179 | allowed |

At (0.333, 0, 0.5):

| ΔE (eV) | From | To | r² along x, y, z (Å²) | f along x | f along y | f along z | Kind |
| --- | --- | --- | --- | --- | --- | --- | --- |
| 3.081 | V1 (O p 61%, Sb s 17% and Sb p 17%) | C1 (Sb p 51% and O p 24%) | 0.0025, 0.0209, 0.0770 | 0.0020 | 0.0169 | 0.0623 | allowed |
| 3.119 | V2 (O p 63%, Sb s 18% and Sb p 13%) | C1 (Sb p 51% and O p 24%) | 0.0304, 0.0032, 0.0149 | 0.0249 | 0.0026 | 0.0122 | weak |
| 3.173 | V3 (O p 61%, Sb p 17% and Sb s 16%) | C1 (Sb p 51% and O p 24%) | 0.0069, 0.1752, 0.0098 | 0.0057 | 0.1459 | 0.0082 | allowed |
| 3.283 | V4 (O p 62%, Sb s 17% and Sb p 16%) | C1 (Sb p 51% and O p 24%) | 0.0218, 0.0231, 0.0029 | 0.0188 | 0.0199 | 0.0025 | weak |
| 3.309 | V1 (O p 61%, Sb s 17% and Sb p 17%) | C2 (Sb p 51% and O p 23%) | 0.0021, 0.0126, 0.0398 | 0.0018 | 0.0109 | 0.0345 | weak |
| 3.332 | V5 (O p 64%, Sb p 16% and Sb s 15%) | C1 (Sb p 51% and O p 24%) | 0.0159, 0.0065, 0.0114 | 0.0139 | 0.0057 | 0.0100 | weak |
| 3.346 | V1 (O p 61%, Sb s 17% and Sb p 17%) | C3 (Sb p 54% and O p 21%) | 0.0001, 0.0733, 0.1024 | 0.0001 | 0.0643 | 0.0900 | allowed |
| 3.346 | V2 (O p 63%, Sb s 18% and Sb p 13%) | C2 (Sb p 51% and O p 23%) | 0.0155, 0.0111, 0.0298 | 0.0136 | 0.0098 | 0.0262 | weak |
| 3.383 | V2 (O p 63%, Sb s 18% and Sb p 13%) | C3 (Sb p 54% and O p 21%) | 0.1266, 0.0374, 0.0036 | 0.1124 | 0.0332 | 0.0032 | allowed |
| 3.401 | V3 (O p 61%, Sb p 17% and Sb s 16%) | C2 (Sb p 51% and O p 23%) | 0.0307, 0.0340, 0.0220 | 0.0274 | 0.0304 | 0.0196 | weak |
| 3.406 | V6 (O p 62%, Sb p 17% and Sb s 15%) | C1 (Sb p 51% and O p 24%) | 0.0687, 0.1143, 0.0196 | 0.0615 | 0.1022 | 0.0175 | allowed |
| 3.437 | V3 (O p 61%, Sb p 17% and Sb s 16%) | C3 (Sb p 54% and O p 21%) | 0.0940, 0.0773, 0.0031 | 0.0848 | 0.0697 | 0.0028 | allowed |

The lowest transition, at (0.5, 0.5, 0), goes from O p 62%, Sb s 17% and Sb p 16% to Sb p 48%, O p 26% and Sb d 10%. It is allowed, with f = 0.104 along z.

#### The spectrum

These are rows of VASP's imaginary part, every 0.1 eV and then every 0.5, on the 2×2×2 mesh, from just under the gap, before any shift.

```
  frequency dependent IMAGINARY DIELECTRIC FUNCTION (independent particle, no local field effects) density-density
     E(ev)      X         Y         Z
    2.800000    0.000253    0.000086    0.001276
    2.900000    0.007524    0.005116    0.036768
    3.000000    0.047910    0.084833    0.191317
    3.100000    0.121652    0.374589    0.252340
    3.200000    0.419469    0.488853    0.291951
    3.300000    1.329263    0.736641    0.881741
    3.400000    1.719339    1.213156    1.582810
    3.500000    1.711366    1.694612    1.367146
    3.600000    2.421710    2.265911    1.533898
    3.700000    2.748457    2.735592    2.124040
    3.800000    3.154164    3.075014    2.700894
    3.900000    3.899726    3.376654    3.065596
    4.000000    4.190063    4.008944    3.393819
    4.100000    4.462879    4.479771    3.637129
    4.200000    5.150741    5.049852    3.729583
    4.300000    5.569228    5.484916    3.863904
    4.400000    5.167852    5.140185    4.095930
    4.500000    4.809805    5.353124    4.711926
    4.600000    5.038989    5.807468    4.697640
    4.700000    5.450737    5.825920    4.738534
    4.800000    5.661140    5.483358    4.778877
    4.900000    5.921383    5.557779    5.092751
    5.000000    5.677940    5.817517    5.515767
    5.100000    5.556659    5.892228    5.165275
    5.200000    5.925665    6.160515    5.065768
    5.300000    5.474741    6.222953    5.084563
    5.400000    5.254188    5.838330    5.230781
    5.500000    5.342134    6.001417    5.437035
    5.600000    5.611196    6.196908    5.829603
    5.700000    5.524622    6.216159    5.790152
    5.800000    5.513390    6.124762    5.653894
    5.900000    5.595129    5.980060    5.765105
    6.000000    5.564735    5.746126    5.980534
    6.100000    5.212375    5.633855    5.671936
    6.200000    5.135010    5.462394    5.471902
    6.300000    5.509697    5.485219    5.348693
    6.400000    5.826851    5.561071    5.578696
    6.500000    5.876188    5.619781    5.520986
    6.600000    5.773052    5.425527    5.542535
    6.700000    5.539518    5.145432    5.615215
    6.800000    5.305083    5.074650    5.592266
    6.900000    4.984741    5.101820    5.368378
    7.000000    4.763895    5.089573    4.967403
    7.100000    4.831298    4.679838    4.779303
    7.200000    4.856461    4.413670    4.854725
    7.300000    4.912755    4.324502    4.608417
    7.400000    4.674372    4.186533    4.599983
    7.500000    4.297287    4.116063    4.601207
    7.600000    4.207794    4.263173    4.528663
    7.700000    4.378688    4.249049    4.624128
    7.800000    4.201944    4.183582    4.567914
    7.900000    3.876544    4.030312    4.351669
    8.000000    3.853958    3.929846    4.242547
    8.100000    3.831671    3.831660    4.258087
    8.200000    3.680773    3.735130    4.206202
    8.300000    3.526589    3.700277    4.022157
    8.400000    3.483101    3.487559    3.881362
    8.500000    3.428130    3.336843    3.825123
    8.600000    3.429283    3.347815    3.676461
    8.700000    3.245609    3.280969    3.598262
    8.800000    3.293163    3.178305    3.635253
    8.900000    3.232465    3.253712    3.520158
    9.000000    3.069615    3.160721    3.298864
    9.100000    3.021295    2.970252    3.153629
    9.200000    2.887479    2.882886    3.032996
    9.300000    2.834309    2.817515    2.925792
    9.400000    2.728778    2.815697    2.852863
    9.500000    2.640346    2.677143    2.793653
    9.600000    2.538938    2.461713    2.754006
    9.700000    2.478545    2.432530    2.661165
    9.800000    2.458520    2.489735    2.486401
    9.900000    2.454723    2.447872    2.387566
   10.000000    2.379452    2.363118    2.352858
   10.100000    2.233146    2.280272    2.320278
   10.200000    2.192917    2.242837    2.261791
   10.300000    2.234006    2.243071    2.201071
   10.400000    2.266040    2.249977    2.160965
   10.500000    2.214678    2.152257    2.134603
   10.600000    2.099952    2.065676    2.114746
   10.700000    2.029235    2.112482    2.124688
   10.800000    1.996422    2.132047    2.116072
   10.900000    1.967312    2.075181    2.061491
   11.000000    1.955936    2.043289    2.032855
   11.100000    1.980385    1.999354    2.038511
   11.200000    1.995627    2.021381    1.999204
   11.300000    1.896295    2.052399    1.969322
   11.400000    1.871578    1.984461    2.006970
   11.500000    1.955067    1.935372    2.018635
   11.600000    1.989752    1.906105    1.973962
   11.700000    1.941161    1.919580    1.966603
   11.800000    1.936038    1.936793    2.036836
   11.900000    1.979369    1.916655    2.095383
   12.000000    2.018844    1.985739    2.052360
   12.100000    1.938925    1.962972    2.034283
   12.200000    1.941659    1.862308    2.089018
   12.300000    1.973830    1.896416    2.135374
   12.400000    1.924136    1.907122    2.126539
   12.500000    1.905472    1.932716    2.131406
   12.600000    1.983631    1.966754    2.142388
   12.700000    1.982216    1.886332    2.072168
   12.800000    1.925072    1.894999    1.954657
   12.900000    1.935253    1.977814    1.875952
   13.000000    1.992598    2.001745    1.916744
   13.500000    1.948405    1.856392    1.888422
   14.000000    1.919701    1.699629    1.753656
   14.500000    1.699535    1.597979    1.618790
   15.000000    1.616737    1.501812    1.473354
   15.500000    1.486480    1.442787    1.427330
   16.000000    1.298117    1.397694    1.289102
   16.500000    1.282086    1.216223    1.249472
   17.000000    1.175078    1.123552    1.120458
   17.500000    1.044280    1.033586    1.043649
   18.000000    0.936500    0.955129    0.963621
   18.500000    0.879898    0.864230    0.869175
   19.000000    0.802151    0.846795    0.770627
   19.500000    0.752993    0.779465    0.754802
   20.000000    0.669831    0.695909    0.708937
   20.500000    0.634514    0.680828    0.628391
   21.000000    0.583606    0.624409    0.598705
   21.500000    0.536138    0.561361    0.546245
   22.000000    0.515406    0.511099    0.503142
   22.500000    0.470469    0.468380    0.469341
   23.000000    0.415639    0.433348    0.410821
```

Every transition under 30 eV was moved up by the 0.680 eV that brings the gap to HSE06's, with its dipole kept, and ε₁ was found again. That takes the mean static permittivity from 4.85 to 4.49, with principal values from 4.33 to 4.62.

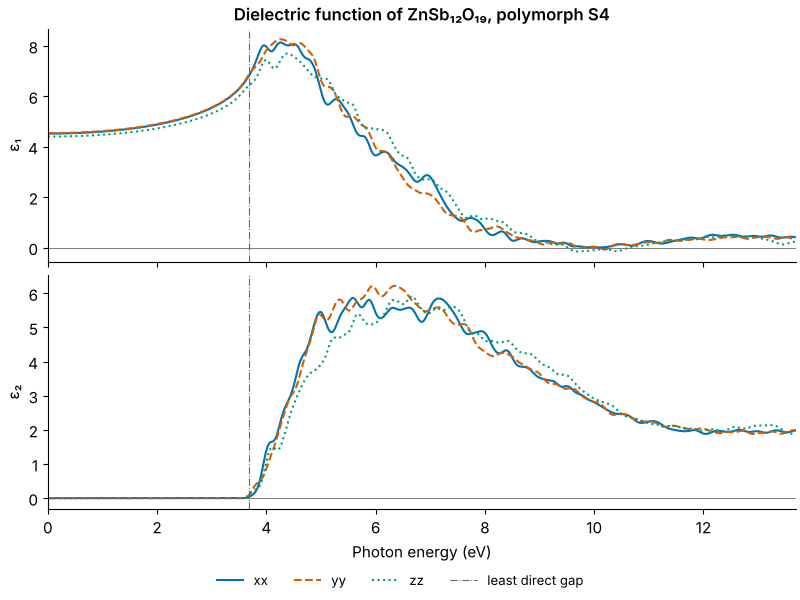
The real (top) and imaginary (bottom) diagonal parts of the dielectric tensor from independent transitions in r²SCAN+rVV10, moved up by 0.68 eV to HSE06's gap, smoothed by 0.05 eV.

The table gives the tensor that results, in the axes above, each value as a mean over 0.02 eV. The complex index is n + ik = √ε, the absorption coefficient is α = 4πk/λ, and the reflectance face on is |(√ε − 1)/(√ε + 1)|². In the table n, k and α are those of the mean of the tensor's diagonal, and R is the mean over its three principal polarisations.

| Energy (eV) | ε₁ xx | ε₁ yy | ε₁ zz | ε₁ xy | ε₁ xz | ε₁ yz | ε₂ xx | ε₂ yy | ε₂ zz | ε₂ xy | ε₂ xz | ε₂ yz | n | k | α (1/µm) | R (%) |
| --- | --- | --- | --- | --- | --- | --- | --- | --- | --- | --- | --- | --- | --- | --- | --- | --- |
| 0.0 | 4.52 | 4.54 | 4.40 | -0.08 | -0.04 | -0.09 | 0.00 | 0.00 | 0.00 | 0.00 | 0.00 | 0.00 | 2.118 | 0.000 | 0.00 | 12.9 |
| 0.5 | 4.54 | 4.56 | 4.42 | -0.08 | -0.04 | -0.09 | 0.00 | 0.00 | 0.00 | 0.00 | 0.00 | 0.00 | 2.123 | 0.000 | 0.00 | 12.9 |
| 1.0 | 4.60 | 4.62 | 4.47 | -0.09 | -0.04 | -0.10 | 0.00 | 0.00 | 0.00 | 0.00 | 0.00 | 0.00 | 2.137 | 0.000 | 0.00 | 13.1 |
| 1.5 | 4.71 | 4.73 | 4.57 | -0.09 | -0.05 | -0.10 | 0.00 | 0.00 | 0.00 | 0.00 | 0.00 | 0.00 | 2.161 | 0.000 | 0.00 | 13.5 |
| 2.0 | 4.88 | 4.90 | 4.73 | -0.10 | -0.05 | -0.11 | 0.00 | 0.00 | 0.00 | 0.00 | 0.00 | 0.00 | 2.199 | 0.000 | 0.00 | 14.0 |
| 2.5 | 5.14 | 5.15 | 4.96 | -0.12 | -0.06 | -0.13 | 0.00 | 0.00 | 0.00 | 0.00 | 0.00 | 0.00 | 2.254 | 0.000 | 0.00 | 14.8 |
| 2.7 | 5.27 | 5.29 | 5.08 | -0.13 | -0.07 | -0.14 | 0.00 | 0.00 | 0.00 | 0.00 | 0.00 | 0.00 | 2.284 | 0.000 | 0.00 | 15.3 |
| 2.8 | 5.35 | 5.37 | 5.15 | -0.13 | -0.07 | -0.15 | 0.00 | 0.00 | 0.00 | 0.00 | 0.00 | 0.00 | 2.300 | 0.000 | 0.00 | 15.5 |
| 2.9 | 5.44 | 5.46 | 5.23 | -0.14 | -0.08 | -0.15 | 0.00 | 0.00 | 0.00 | 0.00 | 0.00 | 0.00 | 2.319 | 0.000 | 0.00 | 15.8 |
| 3.0 | 5.54 | 5.56 | 5.32 | -0.14 | -0.08 | -0.16 | 0.00 | 0.00 | 0.00 | 0.00 | 0.00 | 0.00 | 2.339 | 0.000 | 0.00 | 16.1 |
| 3.1 | 5.65 | 5.66 | 5.42 | -0.15 | -0.09 | -0.17 | 0.00 | 0.00 | 0.00 | 0.00 | 0.00 | 0.00 | 2.362 | 0.000 | 0.00 | 16.4 |
| 3.2 | 5.78 | 5.79 | 5.53 | -0.16 | -0.10 | -0.18 | 0.00 | 0.00 | 0.00 | 0.00 | 0.00 | 0.00 | 2.387 | 0.000 | 0.00 | 16.8 |
| 3.3 | 5.92 | 5.93 | 5.65 | -0.17 | -0.10 | -0.19 | 0.00 | 0.00 | 0.00 | 0.00 | 0.00 | 0.00 | 2.415 | 0.000 | 0.00 | 17.2 |
| 3.4 | 6.09 | 6.10 | 5.80 | -0.19 | -0.11 | -0.21 | 0.00 | 0.00 | 0.00 | 0.00 | 0.00 | 0.00 | 2.449 | 0.000 | 0.00 | 17.6 |
| 3.5 | 6.29 | 6.30 | 6.00 | -0.21 | -0.12 | -0.23 | 0.00 | 0.00 | 0.00 | 0.00 | 0.00 | 0.00 | 2.489 | 0.000 | 0.00 | 18.2 |
| 3.6 | 6.55 | 6.57 | 6.26 | -0.24 | -0.13 | -0.26 | 0.00 | 0.00 | 0.00 | 0.00 | 0.00 | 0.00 | 2.542 | 0.000 | 0.00 | 18.9 |
| 3.7 | 6.87 | 6.94 | 6.47 | -0.29 | -0.19 | -0.31 | 0.06 | 0.14 | 0.22 | -0.02 | 0.03 | -0.03 | 2.601 | 0.027 | 1.02 | 19.7 |
| 3.8 | 7.31 | 7.17 | 6.64 | -0.30 | -0.27 | -0.32 | 0.15 | 0.42 | 0.24 | -0.06 | -0.02 | -0.07 | 2.654 | 0.051 | 1.96 | 20.5 |
| 3.9 | 7.96 | 7.41 | 7.16 | -0.39 | -0.32 | -0.35 | 0.58 | 0.49 | 0.35 | -0.08 | -0.10 | -0.08 | 2.742 | 0.086 | 3.40 | 21.7 |
| 4.0 | 8.03 | 7.86 | 7.56 | -0.38 | -0.30 | -0.38 | 1.51 | 0.85 | 1.08 | -0.31 | -0.28 | -0.19 | 2.804 | 0.205 | 8.29 | 22.7 |
| 4.1 | 7.67 | 8.05 | 7.11 | -0.18 | -0.11 | -0.26 | 1.64 | 1.31 | 1.59 | -0.22 | -0.34 | -0.20 | 2.771 | 0.274 | 11.37 | 22.5 |
| 4.2 | 8.12 | 8.26 | 7.14 | -0.37 | -0.02 | -0.35 | 1.81 | 1.79 | 1.32 | -0.23 | -0.22 | -0.06 | 2.816 | 0.292 | 12.41 | 23.0 |
| 4.3 | 8.11 | 8.25 | 7.62 | -0.26 | -0.07 | -0.58 | 2.54 | 2.35 | 1.66 | -0.41 | -0.13 | -0.24 | 2.853 | 0.383 | 16.67 | 23.9 |
| 4.4 | 8.00 | 8.17 | 7.73 | -0.15 | -0.18 | -0.41 | 2.84 | 2.87 | 2.26 | -0.37 | -0.20 | -0.48 | 2.860 | 0.465 | 20.73 | 24.3 |
| 4.5 | 8.10 | 7.96 | 7.57 | -0.22 | -0.03 | -0.44 | 3.23 | 3.07 | 2.75 | -0.36 | -0.30 | -0.44 | 2.856 | 0.528 | 24.08 | 24.6 |
| 4.6 | 7.94 | 8.17 | 7.43 | -0.09 | -0.01 | -0.38 | 4.00 | 3.51 | 3.13 | -0.66 | -0.16 | -0.81 | 2.869 | 0.618 | 28.82 | 25.3 |
| 4.7 | 7.48 | 7.99 | 7.17 | 0.31 | -0.10 | 0.09 | 4.22 | 4.13 | 3.46 | -0.41 | -0.15 | -0.85 | 2.834 | 0.694 | 33.08 | 25.4 |
| 4.8 | 7.49 | 7.74 | 6.91 | 0.10 | -0.10 | 0.29 | 4.61 | 4.55 | 3.68 | -0.14 | -0.22 | -0.50 | 2.820 | 0.759 | 36.92 | 25.6 |
| 4.9 | 7.04 | 7.44 | 6.74 | 0.04 | -0.14 | 0.13 | 5.26 | 5.23 | 3.74 | -0.23 | -0.21 | -0.27 | 2.792 | 0.849 | 42.18 | 26.0 |
| 5.0 | 6.18 | 6.53 | 6.69 | 0.07 | -0.16 | -0.04 | 5.56 | 5.43 | 3.92 | -0.24 | -0.38 | -0.36 | 2.704 | 0.919 | 46.58 | 25.8 |
| 5.1 | 5.58 | 6.35 | 6.75 | 0.15 | -0.05 | 0.02 | 5.06 | 5.12 | 4.17 | -0.20 | -0.46 | -0.47 | 2.653 | 0.901 | 46.57 | 25.1 |
| 5.2 | 5.78 | 6.37 | 6.38 | 0.13 | 0.11 | 0.12 | 4.78 | 5.44 | 4.76 | 0.00 | -0.58 | -0.59 | 2.657 | 0.940 | 49.53 | 25.5 |
| 5.3 | 5.96 | 5.90 | 5.96 | -0.12 | 0.42 | 0.35 | 5.14 | 5.84 | 4.65 | 0.01 | -0.40 | -0.52 | 2.631 | 0.990 | 53.20 | 25.8 |
| 5.4 | 5.61 | 5.26 | 5.86 | -0.14 | 0.26 | 0.49 | 5.50 | 5.78 | 4.78 | -0.15 | -0.10 | -0.35 | 2.580 | 1.038 | 56.79 | 25.8 |
| 5.5 | 5.37 | 5.17 | 5.72 | -0.17 | 0.21 | 0.43 | 5.72 | 5.42 | 4.80 | -0.15 | -0.24 | -0.03 | 2.550 | 1.042 | 58.07 | 25.5 |
| 5.6 | 4.78 | 5.26 | 5.73 | -0.20 | 0.27 | 0.13 | 5.93 | 5.65 | 5.24 | -0.35 | -0.10 | 0.00 | 2.543 | 1.102 | 62.54 | 26.2 |
| 5.7 | 4.37 | 4.92 | 4.99 | 0.02 | 0.18 | 0.14 | 5.60 | 5.82 | 5.45 | -0.33 | -0.10 | -0.22 | 2.463 | 1.142 | 65.97 | 25.9 |
| 5.8 | 4.50 | 4.82 | 4.75 | -0.13 | 0.11 | 0.28 | 5.62 | 5.89 | 5.11 | -0.27 | -0.07 | -0.13 | 2.444 | 1.134 | 66.65 | 25.6 |
| 5.9 | 3.93 | 4.51 | 4.73 | -0.01 | 0.08 | 0.22 | 5.92 | 6.23 | 5.08 | -0.49 | -0.26 | -0.02 | 2.410 | 1.191 | 71.23 | 26.1 |
| 6.0 | 3.58 | 3.88 | 4.72 | 0.10 | 0.35 | 0.10 | 5.36 | 6.16 | 5.12 | -0.29 | -0.21 | 0.03 | 2.338 | 1.186 | 72.15 | 25.6 |
| 6.1 | 3.78 | 3.83 | 4.65 | -0.06 | 0.28 | 0.00 | 5.25 | 5.84 | 5.25 | -0.35 | 0.03 | -0.06 | 2.335 | 1.166 | 72.11 | 25.2 |
| 6.2 | 3.82 | 3.80 | 4.65 | 0.02 | 0.06 | 0.07 | 5.40 | 6.03 | 5.53 | -0.55 | 0.01 | -0.13 | 2.353 | 1.202 | 75.53 | 25.8 |
| 6.3 | 3.55 | 3.49 | 4.18 | 0.31 | 0.07 | 0.01 | 5.62 | 6.22 | 5.84 | -0.57 | -0.21 | -0.02 | 2.315 | 1.273 | 81.31 | 26.6 |
| 6.4 | 3.30 | 3.07 | 3.81 | 0.41 | 0.23 | -0.13 | 5.51 | 6.20 | 5.78 | -0.31 | -0.19 | -0.18 | 2.252 | 1.294 | 83.97 | 26.6 |
| 6.5 | 3.20 | 2.76 | 3.60 | 0.27 | 0.26 | -0.05 | 5.53 | 6.13 | 5.63 | -0.24 | -0.14 | -0.35 | 2.211 | 1.303 | 85.86 | 26.4 |
| 6.6 | 3.00 | 2.43 | 3.58 | 0.30 | 0.29 | 0.15 | 5.59 | 5.93 | 5.85 | -0.33 | -0.07 | -0.37 | 2.183 | 1.326 | 88.73 | 26.7 |
| 6.7 | 2.65 | 2.32 | 3.00 | 0.46 | 0.26 | 0.15 | 5.52 | 5.73 | 5.94 | -0.25 | -0.02 | -0.27 | 2.118 | 1.352 | 91.84 | 26.8 |
| 6.8 | 2.59 | 2.16 | 2.74 | 0.42 | 0.18 | 0.17 | 5.15 | 5.60 | 5.60 | -0.08 | 0.00 | -0.36 | 2.060 | 1.323 | 91.16 | 25.9 |
| 6.9 | 2.89 | 2.16 | 2.68 | 0.33 | 0.18 | 0.33 | 5.19 | 5.44 | 5.43 | -0.05 | -0.12 | -0.30 | 2.064 | 1.298 | 90.75 | 25.6 |
| 7.0 | 2.85 | 2.11 | 2.74 | 0.31 | 0.30 | 0.32 | 5.60 | 5.52 | 5.39 | -0.06 | -0.10 | -0.20 | 2.078 | 1.324 | 93.96 | 26.1 |
| 7.1 | 2.42 | 1.94 | 2.57 | 0.33 | 0.34 | 0.31 | 5.85 | 5.58 | 5.61 | -0.06 | -0.03 | -0.22 | 2.055 | 1.383 | 99.52 | 27.0 |
| 7.2 | 2.01 | 1.61 | 2.31 | 0.33 | 0.34 | 0.38 | 5.85 | 5.59 | 5.48 | 0.03 | 0.05 | -0.19 | 1.994 | 1.415 | 103.26 | 27.4 |
| 7.3 | 1.62 | 1.32 | 2.24 | 0.23 | 0.29 | 0.46 | 5.72 | 5.36 | 5.56 | 0.08 | 0.09 | -0.15 | 1.940 | 1.429 | 105.70 | 27.6 |
| 7.4 | 1.33 | 1.27 | 1.95 | 0.11 | 0.28 | 0.50 | 5.51 | 5.12 | 5.62 | 0.00 | 0.13 | 0.01 | 1.889 | 1.433 | 107.51 | 27.5 |
| 7.5 | 1.12 | 1.25 | 1.58 | 0.19 | 0.23 | 0.43 | 5.25 | 5.07 | 5.56 | -0.19 | 0.17 | 0.11 | 1.840 | 1.439 | 109.36 | 27.5 |
| 7.6 | 1.02 | 1.13 | 1.25 | 0.42 | 0.13 | 0.38 | 4.91 | 5.11 | 5.32 | -0.11 | 0.15 | 0.18 | 1.784 | 1.432 | 110.32 | 27.3 |
| 7.7 | 1.20 | 0.75 | 1.14 | 0.41 | 0.14 | 0.27 | 4.78 | 5.04 | 4.89 | 0.06 | 0.09 | 0.25 | 1.738 | 1.411 | 110.11 | 26.9 |
| 7.8 | 1.15 | 0.58 | 1.34 | 0.35 | 0.12 | 0.14 | 4.85 | 4.60 | 4.81 | 0.15 | 0.05 | 0.22 | 1.715 | 1.385 | 109.51 | 26.3 |
| 7.9 | 1.03 | 0.70 | 1.13 | 0.30 | 0.24 | 0.10 | 4.89 | 4.39 | 4.82 | 0.19 | -0.02 | 0.10 | 1.696 | 1.385 | 110.93 | 26.3 |
| 8.0 | 0.72 | 0.71 | 1.13 | 0.22 | 0.35 | 0.19 | 4.88 | 4.29 | 4.58 | 0.25 | 0.14 | 0.06 | 1.661 | 1.379 | 111.85 | 26.2 |
| 8.1 | 0.47 | 0.76 | 1.17 | 0.11 | 0.21 | 0.19 | 4.57 | 4.17 | 4.62 | 0.23 | 0.28 | 0.14 | 1.632 | 1.365 | 112.03 | 25.8 |
| 8.2 | 0.53 | 0.86 | 1.05 | 0.09 | 0.10 | 0.17 | 4.26 | 4.15 | 4.57 | 0.17 | 0.18 | 0.11 | 1.615 | 1.340 | 111.40 | 25.3 |
| 8.3 | 0.68 | 0.78 | 1.05 | 0.08 | 0.17 | 0.25 | 4.23 | 4.28 | 4.54 | 0.19 | 0.16 | 0.20 | 1.623 | 1.341 | 112.82 | 25.3 |
| 8.4 | 0.52 | 0.62 | 0.90 | -0.02 | 0.13 | 0.08 | 4.39 | 4.23 | 4.63 | 0.21 | 0.24 | 0.32 | 1.604 | 1.377 | 117.23 | 26.1 |
| 8.5 | 0.22 | 0.48 | 0.65 | -0.13 | 0.04 | 0.01 | 4.11 | 4.16 | 4.52 | 0.06 | 0.20 | 0.21 | 1.539 | 1.386 | 119.40 | 26.5 |
| 8.6 | 0.34 | 0.39 | 0.57 | 0.02 | 0.05 | -0.01 | 3.85 | 3.99 | 4.32 | -0.11 | 0.11 | 0.25 | 1.501 | 1.350 | 117.64 | 25.7 |
| 8.7 | 0.38 | 0.36 | 0.58 | 0.13 | 0.13 | -0.16 | 3.86 | 3.91 | 4.24 | 0.02 | 0.08 | 0.20 | 1.495 | 1.339 | 118.10 | 25.4 |
| 8.8 | 0.28 | 0.29 | 0.50 | 0.07 | 0.17 | -0.19 | 3.81 | 3.81 | 4.25 | 0.02 | 0.17 | 0.03 | 1.471 | 1.344 | 119.89 | 25.7 |
| 8.9 | 0.19 | 0.28 | 0.32 | 0.09 | 0.12 | -0.10 | 3.64 | 3.73 | 4.17 | 0.02 | 0.17 | -0.10 | 1.436 | 1.341 | 120.95 | 25.8 |
| 9.0 | 0.26 | 0.15 | 0.23 | 0.07 | 0.19 | 0.02 | 3.52 | 3.66 | 3.98 | 0.00 | 0.19 | -0.11 | 1.404 | 1.325 | 120.89 | 25.5 |
| 9.1 | 0.26 | 0.11 | 0.23 | 0.13 | 0.15 | 0.09 | 3.47 | 3.44 | 3.88 | -0.04 | 0.33 | -0.09 | 1.379 | 1.304 | 120.26 | 25.1 |
| 9.2 | 0.27 | 0.21 | 0.15 | 0.20 | 0.03 | 0.18 | 3.45 | 3.34 | 3.82 | 0.00 | 0.32 | 0.01 | 1.370 | 1.292 | 120.43 | 24.8 |
| 9.3 | 0.15 | 0.20 | 0.10 | 0.19 | 0.01 | 0.08 | 3.40 | 3.35 | 3.65 | 0.09 | 0.29 | 0.12 | 1.345 | 1.289 | 121.49 | 24.9 |
| 9.4 | 0.19 | 0.14 | 0.15 | 0.16 | -0.03 | 0.00 | 3.23 | 3.25 | 3.61 | 0.09 | 0.29 | 0.08 | 1.328 | 1.267 | 120.69 | 24.4 |
| 9.5 | 0.19 | 0.20 | 0.02 | 0.18 | -0.05 | 0.01 | 3.31 | 3.18 | 3.62 | 0.15 | 0.28 | -0.01 | 1.326 | 1.272 | 122.50 | 24.5 |
| 9.6 | 0.02 | 0.13 | -0.13 | 0.09 | -0.12 | 0.08 | 3.18 | 3.25 | 3.46 | 0.20 | 0.28 | 0.02 | 1.285 | 1.283 | 124.79 | 25.1 |
| 9.7 | 0.07 | -0.02 | -0.16 | 0.01 | -0.13 | 0.04 | 3.05 | 3.11 | 3.26 | 0.13 | 0.19 | 0.06 | 1.246 | 1.261 | 123.98 | 24.8 |
| 9.8 | 0.02 | 0.00 | -0.13 | 0.06 | -0.11 | 0.01 | 3.00 | 2.95 | 3.13 | 0.06 | 0.20 | 0.03 | 1.223 | 1.239 | 123.06 | 24.4 |
| 9.9 | 0.01 | 0.02 | -0.14 | 0.11 | -0.14 | 0.03 | 2.87 | 2.87 | 3.01 | 0.13 | 0.22 | 0.00 | 1.200 | 1.215 | 121.92 | 24.0 |
| 10.0 | 0.02 | 0.05 | -0.09 | 0.06 | -0.23 | 0.03 | 2.82 | 2.81 | 2.91 | 0.15 | 0.17 | 0.00 | 1.191 | 1.195 | 121.12 | 23.5 |
| 10.1 | 0.00 | -0.01 | -0.07 | 0.04 | -0.21 | 0.05 | 2.71 | 2.81 | 2.84 | 0.16 | 0.03 | -0.03 | 1.175 | 1.186 | 121.39 | 23.4 |
| 10.2 | 0.01 | -0.10 | -0.06 | -0.03 | -0.10 | 0.12 | 2.63 | 2.63 | 2.79 | 0.12 | 0.02 | -0.01 | 1.147 | 1.168 | 120.79 | 23.2 |
| 10.3 | 0.05 | 0.01 | -0.09 | 0.01 | -0.10 | 0.12 | 2.52 | 2.44 | 2.75 | 0.07 | 0.05 | 0.07 | 1.131 | 1.136 | 118.55 | 22.4 |
| 10.4 | 0.11 | 0.15 | -0.15 | 0.05 | -0.09 | 0.05 | 2.47 | 2.44 | 2.63 | 0.08 | 0.04 | 0.11 | 1.128 | 1.113 | 117.30 | 21.8 |
| 10.5 | 0.15 | 0.14 | -0.12 | 0.05 | -0.07 | -0.01 | 2.47 | 2.49 | 2.46 | 0.12 | 0.03 | 0.05 | 1.125 | 1.099 | 116.91 | 21.4 |
| 10.6 | 0.10 | 0.10 | -0.02 | 0.01 | -0.05 | 0.04 | 2.45 | 2.43 | 2.37 | 0.15 | 0.04 | 0.01 | 1.113 | 1.086 | 116.65 | 21.1 |
| 10.7 | 0.06 | 0.09 | 0.04 | -0.03 | -0.03 | 0.04 | 2.35 | 2.35 | 2.35 | 0.13 | 0.07 | 0.04 | 1.098 | 1.068 | 115.88 | 20.8 |
| 10.8 | 0.13 | 0.14 | 0.05 | -0.04 | -0.06 | 0.02 | 2.21 | 2.27 | 2.31 | 0.10 | 0.08 | 0.02 | 1.089 | 1.039 | 113.71 | 19.9 |
| 10.9 | 0.24 | 0.20 | 0.08 | -0.04 | -0.04 | 0.05 | 2.20 | 2.24 | 2.25 | 0.08 | 0.07 | 0.00 | 1.097 | 1.016 | 112.23 | 19.2 |
| 11.0 | 0.27 | 0.22 | 0.12 | -0.02 | -0.07 | 0.08 | 2.25 | 2.25 | 2.18 | 0.07 | 0.12 | 0.01 | 1.105 | 1.007 | 112.31 | 18.8 |
| 11.1 | 0.22 | 0.18 | 0.18 | -0.02 | -0.12 | 0.09 | 2.27 | 2.23 | 2.17 | 0.07 | 0.09 | 0.04 | 1.102 | 1.009 | 113.54 | 18.9 |
| 11.2 | 0.15 | 0.17 | 0.20 | -0.03 | -0.11 | 0.07 | 2.20 | 2.13 | 2.13 | 0.08 | 0.03 | 0.05 | 1.080 | 0.997 | 113.13 | 18.8 |
| 11.3 | 0.17 | 0.27 | 0.25 | -0.05 | -0.06 | 0.08 | 2.08 | 2.07 | 2.11 | 0.07 | 0.04 | 0.04 | 1.079 | 0.967 | 110.71 | 17.9 |
| 11.4 | 0.23 | 0.32 | 0.28 | -0.06 | -0.07 | 0.10 | 2.02 | 2.12 | 2.12 | 0.02 | 0.06 | 0.06 | 1.091 | 0.956 | 110.50 | 17.5 |
| 11.5 | 0.28 | 0.27 | 0.27 | 0.01 | -0.06 | 0.10 | 1.99 | 2.12 | 2.11 | 0.00 | 0.07 | 0.08 | 1.086 | 0.953 | 111.11 | 17.4 |
| 11.6 | 0.33 | 0.28 | 0.27 | 0.02 | -0.08 | 0.12 | 1.96 | 2.07 | 2.05 | 0.07 | 0.09 | 0.12 | 1.081 | 0.937 | 110.15 | 17.0 |
| 11.7 | 0.38 | 0.29 | 0.33 | -0.03 | -0.12 | 0.09 | 1.96 | 2.04 | 2.03 | 0.07 | 0.09 | 0.19 | 1.089 | 0.923 | 109.43 | 16.5 |
| 11.8 | 0.41 | 0.33 | 0.33 | -0.01 | -0.15 | 0.00 | 2.00 | 2.00 | 2.04 | 0.04 | 0.05 | 0.21 | 1.095 | 0.919 | 109.92 | 16.3 |
| 11.9 | 0.34 | 0.37 | 0.33 | 0.00 | -0.14 | -0.07 | 1.98 | 2.03 | 1.99 | 0.06 | 0.01 | 0.17 | 1.090 | 0.917 | 110.63 | 16.3 |
| 12.0 | 0.39 | 0.32 | 0.40 | -0.04 | -0.11 | -0.08 | 1.88 | 2.05 | 1.96 | 0.07 | 0.01 | 0.09 | 1.088 | 0.902 | 109.71 | 15.9 |
| 12.1 | 0.50 | 0.29 | 0.44 | -0.04 | -0.12 | -0.04 | 1.89 | 1.97 | 2.02 | 0.03 | 0.02 | 0.06 | 1.098 | 0.893 | 109.53 | 15.6 |
| 12.2 | 0.51 | 0.33 | 0.39 | -0.01 | -0.12 | -0.02 | 1.97 | 1.93 | 2.01 | 0.03 | 0.00 | 0.08 | 1.101 | 0.895 | 110.71 | 15.6 |
| 12.3 | 0.46 | 0.37 | 0.43 | 0.00 | -0.11 | -0.03 | 1.97 | 1.90 | 1.96 | 0.03 | -0.01 | 0.11 | 1.097 | 0.886 | 110.49 | 15.4 |
| 12.4 | 0.47 | 0.42 | 0.49 | 0.04 | -0.09 | -0.08 | 1.94 | 1.93 | 1.97 | 0.06 | -0.02 | 0.10 | 1.110 | 0.877 | 110.26 | 15.0 |
| 12.5 | 0.50 | 0.39 | 0.52 | 0.00 | -0.09 | -0.09 | 1.94 | 1.93 | 2.07 | 0.11 | -0.02 | 0.05 | 1.119 | 0.885 | 112.09 | 15.2 |
| 12.6 | 0.51 | 0.44 | 0.43 | -0.03 | -0.08 | -0.04 | 1.99 | 1.92 | 2.09 | 0.09 | -0.01 | 0.04 | 1.121 | 0.893 | 114.03 | 15.3 |
| 12.7 | 0.43 | 0.41 | 0.42 | -0.02 | -0.08 | -0.07 | 2.01 | 1.99 | 2.04 | 0.10 | 0.00 | 0.09 | 1.113 | 0.905 | 116.44 | 15.7 |
| 12.8 | 0.43 | 0.33 | 0.46 | -0.07 | -0.11 | -0.11 | 1.93 | 1.94 | 2.04 | 0.11 | 0.03 | 0.04 | 1.099 | 0.896 | 116.29 | 15.7 |
| 12.9 | 0.47 | 0.39 | 0.45 | -0.09 | -0.17 | -0.10 | 1.94 | 1.86 | 2.11 | 0.08 | -0.01 | 0.01 | 1.109 | 0.889 | 116.24 | 15.4 |
| 13.0 | 0.44 | 0.42 | 0.39 | -0.09 | -0.15 | -0.08 | 1.97 | 1.91 | 2.13 | 0.05 | -0.10 | -0.04 | 1.110 | 0.903 | 118.94 | 15.8 |
| 13.1 | 0.43 | 0.41 | 0.35 | -0.06 | -0.09 | -0.02 | 1.91 | 1.91 | 2.12 | 0.03 | -0.13 | -0.03 | 1.099 | 0.901 | 119.67 | 15.8 |
| 13.2 | 0.49 | 0.43 | 0.31 | -0.04 | -0.04 | -0.01 | 1.92 | 1.94 | 2.13 | 0.08 | -0.12 | -0.01 | 1.106 | 0.904 | 120.88 | 15.7 |
| 13.3 | 0.46 | 0.35 | 0.22 | -0.12 | -0.01 | -0.01 | 2.00 | 1.96 | 2.14 | 0.10 | -0.10 | 0.00 | 1.097 | 0.926 | 124.83 | 16.5 |
| 13.4 | 0.39 | 0.35 | 0.13 | -0.14 | 0.01 | 0.00 | 1.97 | 1.87 | 2.06 | 0.02 | -0.08 | 0.00 | 1.067 | 0.922 | 125.18 | 16.7 |
| 13.5 | 0.40 | 0.42 | 0.12 | -0.11 | 0.01 | 0.00 | 1.92 | 1.91 | 1.93 | 0.00 | -0.06 | 0.03 | 1.063 | 0.902 | 123.48 | 16.2 |
| 13.6 | 0.44 | 0.38 | 0.21 | -0.09 | 0.02 | -0.01 | 1.95 | 1.98 | 1.88 | 0.00 | -0.05 | 0.01 | 1.075 | 0.901 | 124.13 | 16.0 |
| 14.0 | 0.28 | 0.22 | 0.17 | -0.04 | -0.01 | -0.04 | 1.95 | 1.87 | 1.88 | -0.01 | -0.02 | 0.05 | 1.033 | 0.920 | 130.49 | 17.0 |
| 14.5 | 0.25 | 0.17 | 0.05 | -0.04 | -0.03 | -0.04 | 1.89 | 1.85 | 1.80 | -0.08 | 0.02 | 0.04 | 1.002 | 0.920 | 135.28 | 17.5 |
| 15.0 | 0.15 | 0.09 | 0.04 | -0.02 | -0.06 | -0.02 | 1.72 | 1.62 | 1.62 | -0.06 | 0.00 | 0.03 | 0.935 | 0.883 | 134.21 | 17.4 |
| 15.5 | 0.05 | 0.07 | -0.01 | 0.00 | -0.08 | -0.06 | 1.63 | 1.52 | 1.48 | -0.07 | -0.06 | -0.04 | 0.888 | 0.868 | 136.42 | 17.9 |
| 16.0 | -0.02 | 0.05 | 0.03 | 0.05 | -0.01 | -0.04 | 1.59 | 1.43 | 1.48 | -0.03 | -0.09 | -0.07 | 0.871 | 0.861 | 139.55 | 17.9 |
| 16.5 | -0.09 | 0.04 | -0.09 | 0.01 | 0.03 | -0.01 | 1.41 | 1.37 | 1.34 | 0.00 | -0.06 | -0.04 | 0.815 | 0.842 | 140.76 | 18.6 |
| 17.0 | 0.00 | -0.07 | 0.02 | 0.00 | 0.02 | 0.03 | 1.31 | 1.32 | 1.23 | -0.01 | -0.04 | -0.01 | 0.797 | 0.808 | 139.14 | 17.9 |
| 17.5 | -0.06 | -0.06 | -0.02 | 0.03 | 0.00 | 0.04 | 1.23 | 1.21 | 1.14 | -0.04 | 0.00 | -0.02 | 0.757 | 0.789 | 139.87 | 18.4 |
| 18.0 | -0.08 | -0.01 | -0.02 | 0.04 | 0.02 | 0.00 | 1.04 | 1.07 | 1.07 | 0.00 | -0.01 | -0.03 | 0.714 | 0.740 | 134.99 | 18.1 |
| 18.5 | -0.07 | -0.02 | -0.02 | 0.00 | 0.01 | 0.02 | 1.00 | 0.97 | 0.97 | 0.01 | 0.01 | -0.04 | 0.688 | 0.714 | 133.90 | 18.1 |
| 19.0 | -0.04 | 0.00 | 0.00 | 0.00 | 0.01 | 0.00 | 0.87 | 0.91 | 0.89 | 0.03 | 0.02 | -0.01 | 0.663 | 0.672 | 129.45 | 17.6 |
| 19.5 | -0.01 | 0.07 | -0.01 | 0.00 | 0.03 | 0.00 | 0.79 | 0.87 | 0.83 | 0.00 | 0.02 | 0.00 | 0.649 | 0.639 | 126.20 | 17.0 |
| 20.0 | 0.03 | 0.05 | 0.07 | 0.01 | 0.00 | 0.02 | 0.75 | 0.79 | 0.75 | -0.02 | 0.00 | -0.01 | 0.640 | 0.598 | 121.17 | 16.0 |
| 20.5 | 0.06 | 0.05 | 0.07 | 0.01 | 0.01 | 0.02 | 0.68 | 0.74 | 0.70 | -0.01 | 0.02 | -0.01 | 0.619 | 0.571 | 118.63 | 16.0 |
| 21.0 | 0.09 | 0.09 | 0.06 | 0.00 | -0.01 | 0.02 | 0.66 | 0.65 | 0.66 | 0.01 | -0.02 | 0.00 | 0.608 | 0.539 | 114.71 | 15.4 |
| 21.5 | 0.11 | 0.09 | 0.12 | 0.01 | 0.01 | 0.01 | 0.58 | 0.61 | 0.60 | 0.01 | 0.01 | 0.00 | 0.597 | 0.500 | 108.97 | 14.8 |
| 22.0 | 0.12 | 0.12 | 0.11 | 0.01 | 0.01 | 0.02 | 0.56 | 0.58 | 0.56 | 0.01 | -0.01 | -0.01 | 0.590 | 0.481 | 107.18 | 14.5 |
| 22.5 | 0.14 | 0.12 | 0.14 | 0.00 | 0.01 | 0.01 | 0.51 | 0.54 | 0.53 | 0.00 | 0.00 | 0.00 | 0.581 | 0.453 | 103.36 | 14.1 |
| 23.0 | 0.14 | 0.14 | 0.14 | 0.00 | 0.00 | 0.01 | 0.47 | 0.50 | 0.49 | 0.01 | 0.00 | 0.01 | 0.567 | 0.429 | 99.93 | 14.1 |
| 23.5 | 0.15 | 0.16 | 0.14 | 0.01 | 0.00 | 0.00 | 0.44 | 0.45 | 0.43 | 0.00 | 0.00 | -0.01 | 0.554 | 0.397 | 94.67 | 13.9 |
| 24.0 | 0.18 | 0.16 | 0.16 | 0.01 | 0.00 | 0.00 | 0.39 | 0.40 | 0.38 | 0.01 | 0.00 | 0.01 | 0.544 | 0.360 | 87.52 | 13.4 |

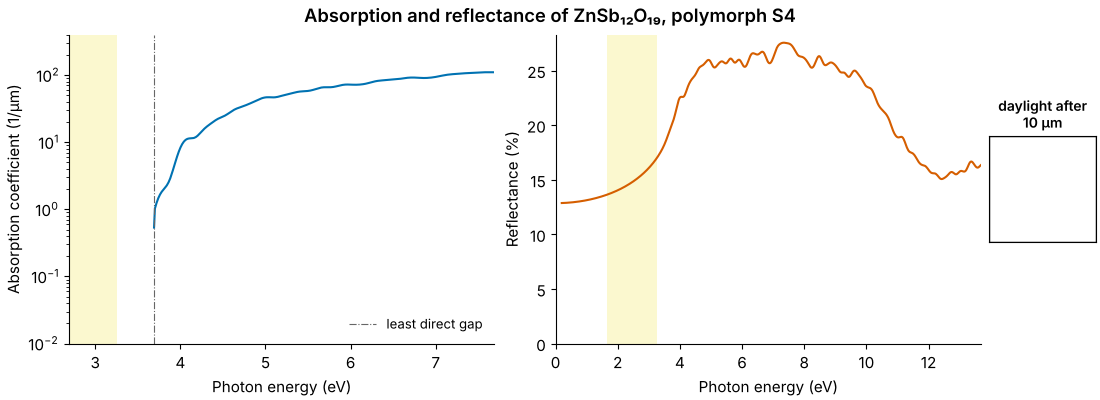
The absorption coefficient of the mean permittivity (left), and the reflectance face on as a mean over polarisations, smoothed by 0.05 eV (middle), moved up by 0.68 eV to HSE06's gap. Yellow marks the visible range. The square is the colour of daylight after 10 µm of the crystal, with no loss to reflection.

Daylight that has passed 10 µm of the crystal has the CIELAB coordinates L* 100, a* 0, b* 0, which is colourless. With no shift it has L* 100, a* -1, b* 1, which is colourless. Daylight and the eye are the CIE's standards, D65 and the observer of 1931. Excitons, which are left out, absorb below the gap, and so could colour it.

These are the most prominent peaks of the mean ε₂ between bands below 14 eV, after smoothing by 0.1 eV. The shares are those of the transitions within 0.25 eV of each, by the shells on which they start and end.

| Energy (eV) | ε₂ | Largest shares |
| --- | --- | --- |
| 6.38 | 5.82 | O p → Sb p 37% and O p → O p 19% |

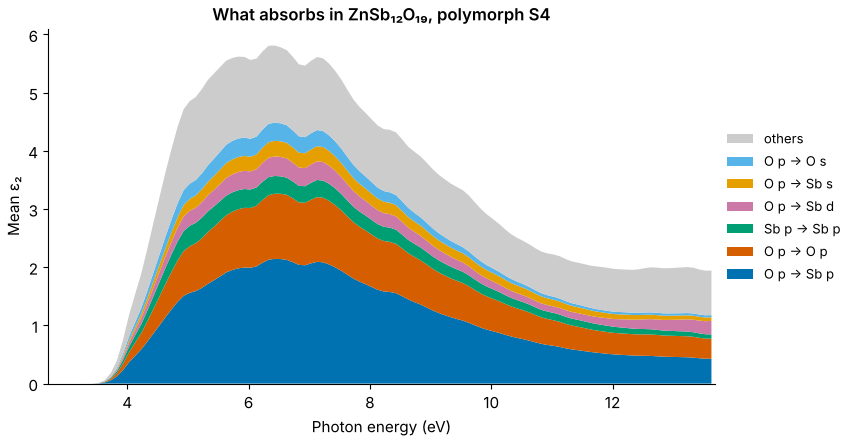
The mean ε₂, moved up by 0.68 eV to HSE06's gap, smoothed by 0.1 eV and split by the shells on which its transitions start and end. The shares are those at the coarser mesh's points, by the states' weights in the atoms' spheres.

#### Energy loss and films

A fast electron loses energy in proportion to −Im(1/ε), which peaks at a plasmon, where ε₁ passes through zero. A peak at which ε₁ stays far from zero comes from transitions between bands, and the main plasmon can lie above the range shown. Local fields, which are left out, move such peaks, and transitions above 30 eV count here only by their static part. The curve is highest near the end of its range, and isn't reliable there, since local fields can damp such a rise strongly and the calculated bands are running out.

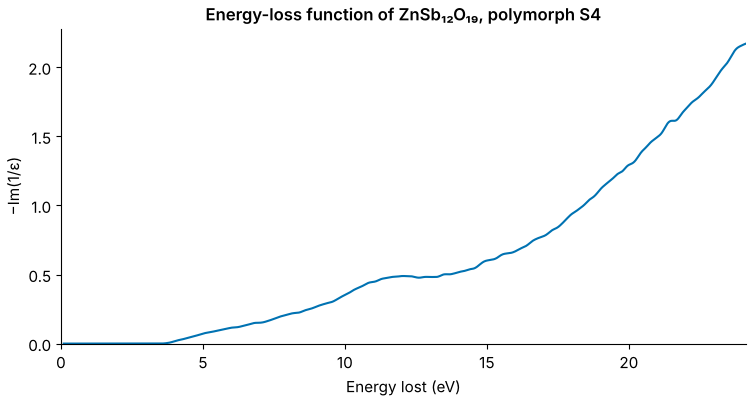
The loss function of the mean permittivity, as fast electrons would see it at small angles, moved up by 0.68 eV to HSE06's gap, smoothed by 0.1 eV.

A free-standing film of thickness d passes the share |(1 − r²) e^(iδ) / (1 − r² e^(2iδ))|² of the light, with r = (√ε − 1)/(√ε + 1) and δ = 2π √ε d/λ. The table gives it in %, for the mean permittivity.

| Wavelength (nm) | 50 nm | 200 nm | 1000 nm |
| --- | --- | --- | --- |
| 193 | 1.1 | 0.0 | 0.0 |
| 248 | 6.1 | 0.0 | 0.0 |
| 355 | 58.5 | 72.8 | 100.0 |
| 405 | 53.5 | 59.8 | 55.3 |
| 486 | 55.0 | 87.1 | 64.3 |
| 589 | 60.3 | 56.5 | 56.5 |
| 656 | 64.0 | 63.9 | 64.6 |
| 1064 | 80.3 | 81.2 | 99.4 |
| 1550 | 89.2 | 59.8 | 74.2 |
| 2500 | 95.5 | 65.7 | 69.0 |

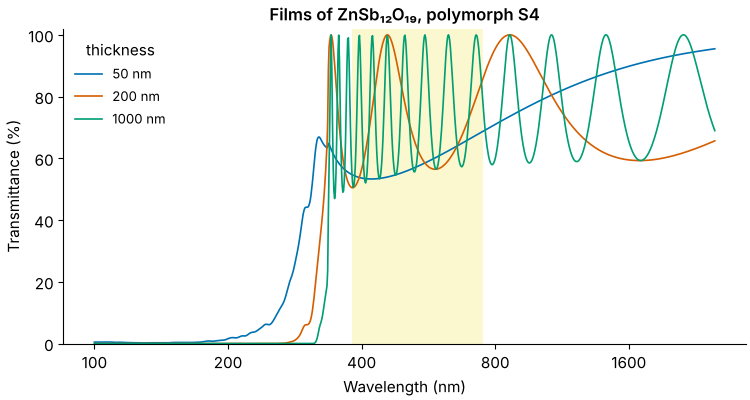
The transmittance of free-standing films of fine grains, with their interference fringes, moved up by 0.68 eV to HSE06's gap. Yellow marks the visible range.

#### Refractive index

Under the gap the principal indices are the roots of the tensor's eigenvalues, and the birefringence is the greatest less the least. The lattice's part, which lowers the index in the infrared, is left out.

| Wavelength (nm) | Least | Middle | Greatest | Mean | Birefringence |
| --- | --- | --- | --- | --- | --- |
| 355 | 2.402 | 2.503 | 2.550 | 2.485 | 0.148 |
| 405 | 2.287 | 2.365 | 2.403 | 2.352 | 0.116 |
| 486 | 2.208 | 2.271 | 2.304 | 2.261 | 0.096 |
| 589 | 2.161 | 2.217 | 2.247 | 2.208 | 0.086 |
| 656 | 2.144 | 2.197 | 2.226 | 2.189 | 0.082 |
| 1064 | 2.103 | 2.150 | 2.177 | 2.143 | 0.074 |
| 1550 | 2.090 | 2.136 | 2.162 | 2.130 | 0.072 |
| 2500 | 2.084 | 2.129 | 2.155 | 2.122 | 0.071 |
| 5000 | 2.081 | 2.125 | 2.151 | 2.119 | 0.070 |

The Abbe number is (n₅₈₉ − 1)/(n₄₈₆ − n₆₅₆) = 1.2082/0.07229 = 17. Infrared phonons and excitons, which are missing, would both lower it.

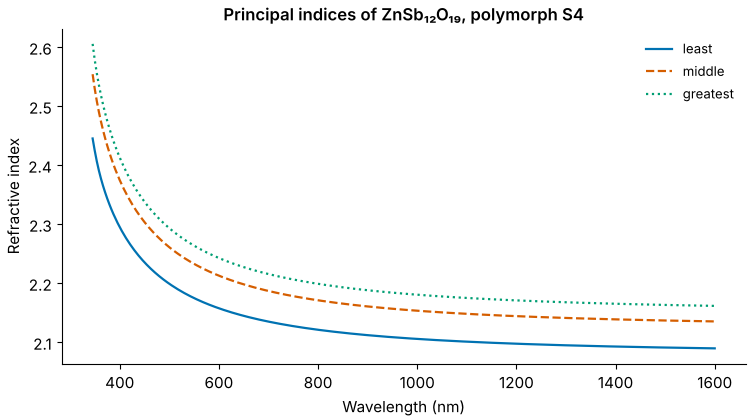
The three principal refractive indices where the crystal doesn't absorb by direct transitions, moved up by 0.68 eV to HSE06's gap. The lattice's part is left out.

Up to 2.77 eV the mean permittivity fits Sellmeier's form n² = 2.3455 + 2.1420 λ²/(λ² − 0.05344), with λ in µm, and misses by 4.0e-04 as a root mean square. From it come the group index, n − λ dn/dλ, and the dispersion of the group velocity, λ³/(2πc²) d²n/dλ². The lattice's part, which turns the dispersion negative in the infrared, is left out.

| Wavelength (nm) | Index | Group index | Dispersion (fs²/mm) |
| --- | --- | --- | --- |
| 486 | 2.261 | 2.619 | 1236 |
| 589 | 2.209 | 2.417 | 791 |
| 656 | 2.189 | 2.347 | 643 |
| 1064 | 2.143 | 2.195 | 311 |
| 1550 | 2.130 | 2.153 | 198 |
| 2500 | 2.123 | 2.132 | 118 |

#### Excitons

The gap is indirect, so this is the exciton between the two band edges, and not the one that light makes directly. The band structure's run gave the edges' curvatures along x, y and z, as inverse masses in units of the free electron's: 0.168, 0.693, 0.283 for holes and 0.199, 0.604, 0.199 for electrons. Their means are 0.381 and 0.334, so the reduced mass is μ = 1/(0.381 + 0.334) = 1.398. With the electronic permittivity ε = 4.49, the hydrogen model binds an exciton by 13.606 eV × μ/ε² = 945 meV, at a radius of 0.529 Å × ε/μ = 1.7 Å. That radius is under 8 Å, the least at which the model is trusted here, so the number only says that the exciton is tightly bound.

#### As a solar absorber

A film of thickness d with a mirror behind it absorbs the share 1 − exp(−2αd) of each energy in the standard spectrum AM1.5G (ASTM G173, 1000 W/m²), which gives its short-circuit current J. Its dark current is taken as the emission of a perfect absorber with its gap of 3.6264 eV, without spin–orbit coupling, at 300 K: J₀ = 2πq (kT)³ (x² + 2x + 2) exp(−x)/(h³c²) = 6.55e-55 mA/cm², with q the electron's charge and x the gap over kT. So a weak edge lowers the current, and isn't allowed to raise the open-circuit voltage, V = kT ln(J/J₀ + 1)/q. The efficiency is the greatest power on the diode's curve, J × V × the fill factor, over the sunlight's. All the sunlight above the gap would give 0.3 mA/cm² and 0.8%, which is Shockley and Queisser's limit. Defects, reflection and transport are left out.

| Thickness (nm) | J (mA/cm²) | Share of the light above the gap (%) | V (V) | Fill factor | Efficiency (%) |
| --- | --- | --- | --- | --- | --- |
| 50 | 0.04 | 15 | 3.141 | 0.953 | 0.1 |
| 100 | 0.07 | 25 | 3.155 | 0.953 | 0.2 |
| 200 | 0.11 | 40 | 3.167 | 0.953 | 0.3 |
| 500 | 0.16 | 60 | 3.178 | 0.953 | 0.5 |
| 1000 | 0.18 | 69 | 3.181 | 0.953 | 0.6 |
| 2000 | 0.19 | 72 | 3.182 | 0.953 | 0.6 |
| 5000 | 0.19 | 72 | 3.183 | 0.953 | 0.6 |

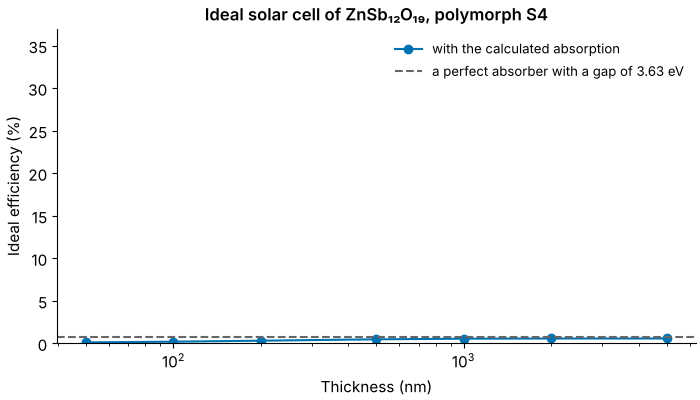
An ideal solar cell's efficiency against the film's thickness, with two passes of the light and a perfect absorber's dark current.

#### Error bars

Each value was found again from the coarser mesh's spectrum, and with the gap raised by its own error bar. Its error bar is the root of the sum of the two changes' squares. That covers the sampling of the Brillouin zone alone. The last column has each value with r²SCAN+rVV10's own gap, and so shows how much it hangs on the functional. Neither covers excitons, local fields or the lattice's motion.

|  | Finer mesh | Coarser mesh | Gap raised by its error bar | ± | With no shift |
| --- | --- | --- | --- | --- | --- |
| Mean electronic permittivity after the shift | 4.487 | 4.624 | 4.455 | 0.141 | 4.852 |
| Least principal permittivity | 4.326 | 4.371 | 4.296 | 0.054 | 4.661 |
| Greatest principal permittivity | 4.623 | 4.856 | 4.589 | 0.236 | 5.011 |
| Mean index at 589 nm | 2.2082 | 2.2452 | 2.1975 | 0.0385 | 2.3381 |
| Birefringence at 589 nm without local fields | 0.0859 | 0.1365 | 0.0843 | 0.0507 | 0.1066 |
| Abbe number | 16.7 | 16.3 | 17.3 | 0.7 | 10.9 |
| Energy at which absorption first reaches 1 per µm (eV) | 3.700 | 3.744 | 3.764 | 0.078 | 3.039 |
| Absorption 0.5 eV above the least direct gap (1/µm) | 12.17 | 13.37 | 12.38 | 1.22 | 10.10 |
| Absorption 1 eV above the least direct gap (1/µm) | 32.76 | 33.49 | 33.25 | 0.88 | 27.80 |
| Ideal solar efficiency of a 500 nm film (%) | 0.48 | 0.44 | 0.30 | 0.18 | 3.86 |
| Ideal solar efficiency of a 2 µm film (%) | 0.57 | 0.56 | 0.37 | 0.21 | 4.35 |
| Solar limit of a perfect absorber with the same gap (%) | 0.80 | 0.80 | 0.58 | 0.22 | 5.27 |
| Reflectance at 589 nm (%) | 14.18 | 14.72 | 14.03 | 0.56 | 16.07 |

The error bar of HSE06's gaps is the 0.0673 eV between its two meshes, and covers the mesh alone.

#### Limits

The least gap is 0.06 eV under the least direct one, and absorption between the two, which needs a phonon, is left out.

The shift rests on HSE06. Another hybrid can give another gap, which the error bars don't cover.

The exciton's radius is too small for the hydrogen model, so its binding is only a rough size.

Local fields differ between the axes, so they can change the birefringence by far more than its error bar here. A self-consistent response to a field includes them, and this spectrum doesn't.

Gaussians at a few k-points give the absorption just above the edge as separate bumps, and what they spill under the least direct gap is cut from ε₂ but kept in ε₁. So the onset and any thin film's efficiency are rough.



Further known sources of error: the limited number of empty bands.

## Carrier masses of ZnSb12O19 (S4)

The bands are VASP's, in r²SCAN, with a Hubbard U where the polymorph has one.

The values are those of state S4, which stands for the polymorph.

### The bands

The cell, in Å, is the one relaxed in r²SCAN+rVV10, with 64 atoms. Tensors below are in its Cartesian frame, directions in square brackets are the nearest short multiples of its vectors, within 8°, and k-points are fractions of its reciprocal vectors.

```
    9.7748    -0.0039    -0.0156
    1.9114     9.7237    -0.0076
    4.0835     4.1549    11.3739
```

The density was found in r²SCAN without spin–orbit coupling, in VASP, with plane waves to 500 eV on a 3×3×3 mesh. rVV10, which serves the forces, is left out.

VASP printed these iterations, with the energy, its change and the residuals:

```
       N       E                     dE             d eps       ncg     rms          rms(c)
DAV:   1    -0.951668560898E+03   -0.95167E+03   -0.19305E+01 20805   0.312E+01    0.488E+00
DAV:   2    -0.951469554296E+03    0.19901E+00   -0.17501E+00 20370   0.175E+01    0.245E+00
DAV:   3    -0.951485471372E+03   -0.15917E-01   -0.46724E-01 21000   0.722E+00    0.126E+00
DAV:   4    -0.951491346324E+03   -0.58750E-02   -0.94675E-02 20940   0.412E+00    0.531E-01
DAV:   5    -0.951492486530E+03   -0.11402E-02   -0.28632E-02 20925   0.197E+00    0.212E-01
DAV:   6    -0.951492543170E+03   -0.56639E-04   -0.76002E-03 19050   0.989E-01    0.192E-01
DAV:   7    -0.951492455899E+03    0.87271E-04   -0.12929E-03 13170   0.368E-01    0.104E-01
DAV:   8    -0.951492315445E+03    0.14045E-03   -0.32209E-04  8895   0.379E-01    0.204E-02
DAV:   9    -0.951492307049E+03    0.83969E-05   -0.23329E-04  8625   0.166E-01    0.176E-02
DAV:  10    -0.951492305889E+03    0.11595E-05   -0.10699E-04  8040   0.171E-01
   1 F= -.95149231E+03 E0= -.95149231E+03  d E =-.269964E-29
```

Transport needs the bands' slopes within a few kT of each edge, which a uniform mesh smooths over where a valley is narrow. So the levels were found on a 6×6×4 mesh, and its spacing was then halved, up to three times, wherever a band bends sharply near an edge. That gave 83 distinct k-points, 76 of them on the uniform mesh. 21 valence and 14 conduction bands come within 1.2 eV of the edges, and BoltzTraP2 fitted each by a Fourier series that reaches 102 Å in real space. The density, the levels and the fit took 9854 s on 60 CPUs (AMD EPYC).

These are the levels in eV that VASP returned at those k-points, beginning with the nearest to either edge. V1 is the highest valence level and C1 the lowest conduction level.

| k | V3 | V2 | V1 | C1 | C2 | C3 |
| --- | --- | --- | --- | --- | --- | --- |
| (0.5, 0.5, 0) | 3.0063 | 3.1203 | 3.1986 | 6.2475 | 6.5939 | 6.6261 |
| (0, 0, 0) | 3.0497 | 3.1193 | 3.2609 | 6.3346 | 6.4743 | 6.5117 |
| (0.5, 0.417, 0) | 3.0113 | 3.1184 | 3.2022 | 6.2507 | 6.5868 | 6.6374 |
| (0.5, 0.417, −0.125) | 3.0069 | 3.1194 | 3.1956 | 6.2528 | 6.5826 | 6.6273 |
| (0.5, 0.5, 0.125) | 3.0060 | 3.1173 | 3.1978 | 6.2547 | 6.5749 | 6.6409 |
| (0.167, 0.167, 0) | 3.0408 | 3.1340 | 3.2532 | 6.3688 | 6.4701 | 6.5734 |
| (0.167, 0, 0) | 3.0395 | 3.1188 | 3.2523 | 6.3355 | 6.4876 | 6.5505 |
| (0.5, 0.333, 0) | 3.0232 | 3.1174 | 3.2084 | 6.2593 | 6.5766 | 6.6574 |
| (0.417, 0.5, 0) | 3.0139 | 3.1199 | 3.1960 | 6.2609 | 6.5765 | 6.6262 |
| (0.417, 0.417, −0.125) | 3.0072 | 3.1191 | 3.1990 | 6.2612 | 6.5828 | 6.6276 |
| (0.417, 0.5, −0.125) | 3.0093 | 3.1191 | 3.1939 | 6.2626 | 6.5988 | 6.6124 |
| (0.417, 0.417, 0) | 3.0146 | 3.1159 | 3.2067 | 6.2644 | 6.5627 | 6.6485 |
| (0.333, 0.167, 0) | 3.0489 | 3.1233 | 3.2423 | 6.3200 | 6.5027 | 6.6633 |
| (0.5, 0.333, −0.25) | 3.0137 | 3.1215 | 3.1863 | 6.2675 | 6.5462 | 6.6314 |
| (0, 0, 0.25) | 3.0564 | 3.1229 | 3.2404 | 6.3455 | 6.4774 | 6.5487 |
| (0.5, 0.167, −0.25) | 3.0607 | 3.1260 | 3.1886 | 6.2694 | 6.5761 | 6.5958 |
| (0.5, 0.5, 0.25) | 3.0056 | 3.1146 | 3.1922 | 6.2724 | 6.5324 | 6.6747 |
| (0.167, 0, −0.25) | 3.0715 | 3.1123 | 3.2357 | 6.3430 | 6.5370 | 6.6136 |
| (0.5, 0, 0.5) | 3.0925 | 3.1366 | 3.1629 | 6.2742 | 6.5461 | 6.5813 |
| (0.167, 0.167, 0.25) | 3.0433 | 3.1363 | 3.2324 | 6.3761 | 6.4401 | 6.5850 |
| (0, 0.167, 0) | 3.0345 | 3.1418 | 3.2300 | 6.3730 | 6.4454 | 6.5445 |
| (0.167, 0.167, −0.25) | 3.0568 | 3.1246 | 3.2288 | 6.3653 | 6.5163 | 6.6119 |
| (0.5, 0.167, 0) | 3.0537 | 3.1296 | 3.2067 | 6.2850 | 6.5641 | 6.6366 |
| (0.333, 0.333, 0) | 3.0319 | 3.1133 | 3.2237 | 6.3097 | 6.5146 | 6.6737 |
| (0, 0.167, 0.25) | 3.0447 | 3.1169 | 3.2234 | 6.3839 | 6.4701 | 6.6122 |
| (0.167, 0, 0.25) | 3.0758 | 3.1287 | 3.2228 | 6.3335 | 6.4662 | 6.5154 |
| (0.333, 0, 0) | 3.0601 | 3.1245 | 3.2225 | 6.3188 | 6.5000 | 6.6499 |
| (0.333, 0.167, 0.25) | 3.0333 | 3.1393 | 3.2224 | 6.3517 | 6.4228 | 6.6327 |
| (0.5, 0, 0.25) | 3.0826 | 3.1336 | 3.1836 | 6.2900 | 6.5166 | 6.6368 |
| (0.333, 0.167, −0.25) | 3.0493 | 3.1176 | 3.2192 | 6.2991 | 6.5456 | 6.6690 |
| (0.5, 0.333, 0.25) | 3.0186 | 3.1281 | 3.1986 | 6.2947 | 6.5049 | 6.6870 |
| (0.333, 0, 0.5) | 3.0854 | 3.1385 | 3.1769 | 6.2970 | 6.5289 | 6.5556 |
| (0.333, 0.333, 0.25) | 3.0312 | 3.1235 | 3.2122 | 6.3474 | 6.4431 | 6.7139 |
| (0.333, 0.333, −0.25) | 3.0125 | 3.1206 | 3.1989 | 6.2979 | 6.5454 | 6.6446 |
| (0.167, 0.333, 0) | 3.0450 | 3.1291 | 3.2113 | 6.4182 | 6.4439 | 6.5979 |
| (0.333, 0.5, 0) | 3.0289 | 3.1200 | 3.1888 | 6.2986 | 6.5345 | 6.6278 |
| (0.333, 0.5, −0.25) | 3.0097 | 3.1169 | 3.1793 | 6.3011 | 6.5777 | 6.6248 |
| (0, 0.167, −0.25) | 3.0553 | 3.1449 | 3.2070 | 6.3668 | 6.4834 | 6.5657 |
| (0.5, 0.5, 0.5) | 3.0043 | 3.1246 | 3.1728 | 6.3024 | 6.4680 | 6.7208 |
| (0.333, 0, −0.25) | 3.0954 | 3.1061 | 3.2068 | 6.3122 | 6.5710 | 6.5909 |
| (0.333, −0.333, 0) | 3.0427 | 3.1258 | 3.1747 | 6.3026 | 6.5380 | 6.6283 |
| (0.5, 0.167, 0.5) | 3.0548 | 3.1425 | 3.1642 | 6.3030 | 6.4653 | 6.6416 |
| (0.5, 0, 0) | 3.0664 | 3.1392 | 3.1970 | 6.3053 | 6.5500 | 6.5726 |
| (0.333, 0, 0.25) | 3.0719 | 3.1350 | 3.1987 | 6.3058 | 6.4858 | 6.5805 |
| (0, 0, 0.5) | 3.0836 | 3.1454 | 3.2028 | 6.3449 | 6.5452 | 6.5809 |
| (0.333, −0.167, 0) | 3.0672 | 3.1268 | 3.1811 | 6.3088 | 6.5303 | 6.6525 |
| (0.167, −0.167, 0) | 3.0810 | 3.1112 | 3.1995 | 6.3603 | 6.4627 | 6.5822 |
| (0.333, −0.167, 0.25) | 3.0921 | 3.1357 | 3.1594 | 6.3102 | 6.4863 | 6.5732 |
| (0.167, −0.167, −0.25) | 3.0468 | 3.1024 | 3.1988 | 6.3598 | 6.5410 | 6.6826 |
| (0.167, 0.333, 0.25) | 3.0450 | 3.1292 | 3.1966 | 6.4073 | 6.4535 | 6.6502 |
| (0.167, 0.167, 0.5) | 3.0357 | 3.1494 | 3.1956 | 6.3731 | 6.4628 | 6.6466 |
| (0.333, 0.167, 0.5) | 3.0321 | 3.1422 | 3.1897 | 6.3143 | 6.4805 | 6.6187 |
| (0.167, 0, 0.5) | 3.0892 | 3.1432 | 3.1943 | 6.3347 | 6.5059 | 6.5702 |
| (0.5, 0.333, 0.5) | 3.0081 | 3.1330 | 3.1692 | 6.3156 | 6.4473 | 6.7002 |
| (0.333, −0.333, −0.25) | 3.0140 | 3.1281 | 3.1653 | 6.3161 | 6.5841 | 6.6354 |
| (0.5, 0.167, 0.25) | 3.0344 | 3.1456 | 3.1918 | 6.3186 | 6.4693 | 6.6558 |
| (0.167, 0.333, −0.25) | 3.0350 | 3.1245 | 3.1875 | 6.3950 | 6.4851 | 6.6598 |
| (0.333, 0.333, 0.5) | 3.0095 | 3.1310 | 3.1817 | 6.3267 | 6.4817 | 6.6724 |
| (0, 0.167, 0.5) | 3.0505 | 3.1511 | 3.1825 | 6.3774 | 6.5314 | 6.6313 |
| (0.333, 0.5, 0.25) | 3.0305 | 3.1129 | 3.1824 | 6.3338 | 6.4652 | 6.6811 |
| (0.333, 0.5, 0.5) | 3.0041 | 3.1262 | 3.1605 | 6.3269 | 6.4967 | 6.7028 |
| (0.333, −0.167, −0.25) | 3.0513 | 3.1265 | 3.1775 | 6.3282 | 6.5607 | 6.6142 |
| (0.333, −0.333, 0.25) | 3.0554 | 3.1255 | 3.1598 | 6.3311 | 6.4649 | 6.6100 |
| (0, 0.333, 0) | 3.0420 | 3.1479 | 3.1722 | 6.4079 | 6.4734 | 6.5411 |
| (0.333, −0.167, 0.5) | 3.0807 | 3.1249 | 3.1604 | 6.3384 | 6.4630 | 6.6126 |
| (0.167, −0.167, 0.25) | 3.0897 | 3.1462 | 3.1695 | 6.3670 | 6.4253 | 6.5463 |
| (0.167, 0.5, 0) | 3.0495 | 3.1260 | 3.1686 | 6.4131 | 6.4463 | 6.5986 |
| (0.167, 0.333, 0.5) | 3.0123 | 3.1359 | 3.1667 | 6.4008 | 6.4836 | 6.6947 |
| (0.167, −0.167, 0.5) | 3.0809 | 3.1346 | 3.1667 | 6.3588 | 6.5272 | 6.6136 |
| (0, 0.5, 0) | 3.0441 | 3.1228 | 3.1648 | 6.4084 | 6.4819 | 6.5569 |
| (0, 0.333, −0.25) | 3.0433 | 3.1305 | 3.1642 | 6.3996 | 6.5025 | 6.6014 |
| (0, 0.333, 0.25) | 3.0517 | 3.1240 | 3.1637 | 6.4265 | 6.4931 | 6.6282 |
| (0.333, −0.333, 0.5) | 3.0218 | 3.1337 | 3.1445 | 6.3498 | 6.4660 | 6.6725 |
| (0.167, 0.5, 0.25) | 3.0556 | 3.1188 | 3.1568 | 6.4037 | 6.4675 | 6.6225 |
| (0.167, −0.333, 0.25) | 3.0709 | 3.1194 | 3.1554 | 6.3991 | 6.4454 | 6.5730 |
| (0.167, −0.333, 0) | 3.0605 | 3.1345 | 3.1521 | 6.4018 | 6.4506 | 6.5778 |
| (0.167, 0.5, −0.25) | 3.0230 | 3.1156 | 3.1510 | 6.3970 | 6.5007 | 6.6759 |
| (0.167, −0.333, −0.25) | 3.0372 | 3.1152 | 3.1457 | 6.3844 | 6.5401 | 6.6726 |
| (0, 0.333, 0.5) | 3.0331 | 3.1252 | 3.1448 | 6.4264 | 6.5237 | 6.6861 |
| (0.167, −0.333, 0.5) | 3.0409 | 3.1077 | 3.1438 | 6.3851 | 6.5422 | 6.6752 |
| (0, 0.5, 0.25) | 3.0450 | 3.1160 | 3.1407 | 6.4295 | 6.4895 | 6.6365 |
| (0.167, 0.5, 0.5) | 3.0156 | 3.1241 | 3.1289 | 6.3912 | 6.5328 | 6.7059 |
| (0, 0.5, 0.5) | 3.0325 | 3.1065 | 3.1221 | 6.4381 | 6.5367 | 6.6836 |

BoltzTraP2 returned 3.2615 eV for the valence band's top and 6.2477 eV for the conduction band's bottom. Their difference is a gap of 2.986 eV, against 2.996 eV in the run that relaxed the cell, which had rVV10 and other settings. A semilocal gap is too narrow, and a hybrid functional widens it by mixing in exact exchange. In separate runs in our DFT code, the dielectric-dependent hybrid of r²SCAN made this state's gap 1.319 eV wider than r²SCAN did, so for transport the two sides were moved that much further apart. That matters only for carriers that heat excites across it, and leaves the masses as they are.

A series can swing between its points, so 40 further k-points beside the edges were calculated and kept out of the fit:

| k | V1 calculated | V1 fitted | C1 calculated | C1 fitted |
| --- | --- | --- | --- | --- |
| (0.007, 0.012, −0.007) | 3.2607 | 3.2608 | 6.3349 | 6.3349 |
| (−0.019, 0.009, 0.039) | 3.2604 | 3.2607 | 6.3356 | 6.3357 |
| (0.047, −0.032, 0.024) | 3.2564 | 3.2567 | 6.3366 | 6.3367 |
| (−0.038, −0.059, 0.102) | 3.2551 | 3.2560 | 6.3440 | 6.3442 |
| (0.007, 0.012, 0.243) | 3.2418 | 3.2420 | 6.3454 | 6.3458 |
| (−0.019, 0.009, 0.289) | 3.2351 | 3.2338 | 6.3477 | 6.3477 |
| (0.047, −0.032, 0.274) | 3.2281 | 3.2273 | 6.3438 | 6.3435 |
| (−0.038, −0.059, 0.352) | 3.2189 | 3.2170 | 6.3494 | 6.3495 |
| (0.174, 0.012, −0.007) | 3.2537 | 3.2537 | 6.3359 | 6.3360 |
| (0.148, 0.009, 0.039) | 3.2536 | 3.2537 | 6.3352 | 6.3359 |
| (0.214, −0.032, 0.024) | 3.2372 | 3.2368 | 6.3315 | 6.3317 |
| (0.129, −0.059, 0.102) | 3.2347 | 3.2348 | 6.3400 | 6.3391 |
| (0.174, 0.178, −0.007) | 3.2515 | 3.2516 | 6.3718 | 6.3712 |
| (0.148, 0.175, 0.039) | 3.2503 | 3.2501 | 6.3729 | 6.3750 |
| (0.214, 0.135, 0.024) | 3.2561 | 3.2562 | 6.3530 | 6.3537 |
| (0.129, 0.108, 0.102) | 3.2545 | 3.2549 | 6.3508 | 6.3564 |
| (0.341, 0.178, −0.007) | 3.2410 | 3.2410 | 6.3161 | 6.3158 |
| (0.315, 0.175, 0.039) | 3.2450 | 3.2450 | 6.3315 | 6.3325 |
| (0.381, 0.135, 0.024) | 3.2320 | 3.2315 | 6.3106 | 6.3118 |
| (0.295, 0.108, 0.102) | 3.2426 | 3.2427 | 6.3369 | 6.3408 |
| (−0.493, 0.178, −0.257) | 3.1863 | 3.1861 | 6.2698 | 6.2698 |
| (0.481, 0.175, −0.211) | 3.1978 | 3.1980 | 6.2683 | 6.2682 |
| (−0.453, 0.135, −0.226) | 3.1807 | 3.1809 | 6.2749 | 6.2742 |
| (0.462, 0.108, −0.148) | 3.2042 | 3.2041 | 6.2815 | 6.2814 |
| (−0.493, 0.345, −0.007) | 3.2062 | 3.2062 | 6.2573 | 6.2573 |
| (0.481, 0.342, 0.039) | 3.2119 | 3.2120 | 6.2629 | 6.2625 |
| (−0.453, 0.301, 0.024) | 3.2011 | 3.2006 | 6.2684 | 6.2674 |
| (0.462, 0.274, 0.102) | 3.2174 | 3.2176 | 6.2846 | 6.2848 |
| (−0.493, 0.345, −0.257) | 3.1845 | 3.1844 | 6.2696 | 6.2698 |
| (0.481, 0.342, −0.211) | 3.1928 | 3.1929 | 6.2611 | 6.2605 |
| (−0.453, 0.301, −0.226) | 3.1816 | 3.1810 | 6.2728 | 6.2731 |
| (0.462, 0.274, −0.148) | 3.2070 | 3.2072 | 6.2616 | 6.2609 |
| (−0.493, −0.488, −0.007) | 3.1988 | 3.1988 | 6.2478 | 6.2478 |
| (0.481, −0.491, 0.039) | 3.1982 | 3.1982 | 6.2492 | 6.2493 |
| (−0.453, 0.468, 0.024) | 3.1970 | 3.1970 | 6.2523 | 6.2523 |
| (0.462, 0.441, 0.102) | 3.2043 | 3.2045 | 6.2614 | 6.2610 |
| (−0.493, −0.488, 0.243) | 3.1920 | 3.1919 | 6.2696 | 6.2696 |
| (0.481, −0.491, 0.289) | 3.1883 | 3.1881 | 6.2812 | 6.2816 |
| (−0.453, 0.468, 0.274) | 3.1896 | 3.1892 | 6.2777 | 6.2765 |
| (0.462, 0.441, 0.352) | 3.1861 | 3.1858 | 6.3000 | 6.3000 |

Over all the bands, weighted by how near each level is to its edge, the root mean square miss is 1.5 meV. The series overshoots the calculated edges by 1 meV at most.

### Valleys and band edges

A valley is a minimum of a band's distance from the gap. Minima with a barrier of under 15 meV between them count as one valley, which is placed at a point of symmetry if it holds one, and its depth is that of its lowest point. These lie within 0.3 eV of their edge. Copies are those that symmetry makes, less any that are joined in that way, and more copies or bands hold more carriers at the same energy.

| Carriers | k | Depth (eV) | Copies | Bands |
| --- | --- | --- | --- | --- |
| holes | (0, 0, 0) | 0.000 | 1 | 1 |
| holes | (0, 0, 0.5) | 0.109 | 1 | 1 |
| holes | (0.5, 0, 0.5) | 0.162 | 1 | 1 |
| holes | (0, 0, 0.5) | 0.225 | 1 | 1 |
| holes | (0, 0, 0.5) | 0.277 | 1 | 1 |
| electrons | (0.5, 0.5, 0) | 0.000 | 1 | 1 |
| electrons | (0.354, 0.208, 0.278) | 0.172 | 2 | 1 |
| electrons | (−0.167, 0.208, −0.194) | 0.173 | 2 | 1 |
| electrons | (0, 0, 0) | 0.261 | 1 | 1 |

The highest valence band is 0.14 eV wide among the calculated points, and the lowest conduction band 0.19 eV.

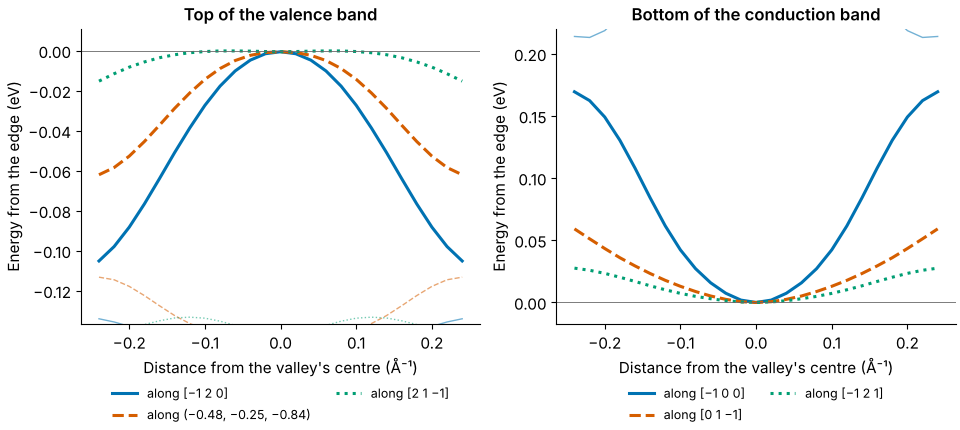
The interpolated bands of ZnSb12O19 (S4) near each edge, in r²SCAN, along the three principal axes of that side's conductivity. Thick lines are the band at the edge, and thin ones any of the next three that come into view. The two panels have their own scales.

The band at the holes' edge, in eV from that edge, through k = (0, 0, 0):

| Distance (Å⁻¹) | Along [−1 2 0] | Along (−0.48, −0.25, −0.84) | Along [2 1 −1] |
| --- | --- | --- | --- |
| −0.24 | −0.1052 | −0.0621 | −0.0153 |
| −0.22 | −0.0980 | −0.0585 | −0.0116 |
| −0.20 | −0.0883 | −0.0528 | −0.0083 |
| −0.18 | −0.0767 | −0.0455 | −0.0057 |
| −0.16 | −0.0640 | −0.0373 | −0.0036 |
| −0.14 | −0.0510 | −0.0289 | −0.0021 |
| −0.12 | −0.0387 | −0.0212 | −0.0011 |
| −0.10 | −0.0274 | −0.0144 | −0.0005 |
| −0.08 | −0.0178 | −0.0090 | −0.0002 |
| −0.06 | −0.0102 | −0.0050 | −0.0002 |
| −0.04 | −0.0048 | −0.0024 | −0.0003 |
| −0.02 | −0.0016 | −0.0010 | −0.0005 |
| 0.00 | −0.0006 | −0.0006 | −0.0006 |
| 0.02 | −0.0016 | −0.0010 | −0.0005 |
| 0.04 | −0.0048 | −0.0024 | −0.0003 |
| 0.06 | −0.0102 | −0.0050 | −0.0002 |
| 0.08 | −0.0178 | −0.0090 | −0.0002 |
| 0.10 | −0.0274 | −0.0144 | −0.0005 |
| 0.12 | −0.0387 | −0.0212 | −0.0011 |
| 0.14 | −0.0510 | −0.0289 | −0.0021 |
| 0.16 | −0.0640 | −0.0373 | −0.0036 |
| 0.18 | −0.0767 | −0.0455 | −0.0057 |
| 0.20 | −0.0883 | −0.0528 | −0.0083 |
| 0.22 | −0.0980 | −0.0585 | −0.0116 |
| 0.24 | −0.1052 | −0.0621 | −0.0153 |

Its rise is its mean move away from the gap at ±0.04 Å⁻¹, and a parabola has m/mₑ = 3.81 eV Å² × k² over that rise. These masses are the fitted series' at this one point, and the next section's average over all the warm carriers.

| Along | Rise (meV) | Mass (mₑ) |
| --- | --- | --- |
| [−1 2 0] | 4.20 | 1.5 |
| (−0.48, −0.25, −0.84) | 1.80 | 3.4 |
| [2 1 −1] | −0.30 | bends towards the gap |

The band at the electrons' edge, in eV from that edge, through k = (0.5, 0.5, 0):

| Distance (Å⁻¹) | Along [−1 0 0] | Along [0 1 −1] | Along [−1 2 1] |
| --- | --- | --- | --- |
| −0.24 | 0.1693 | 0.0590 | 0.0274 |
| −0.22 | 0.1622 | 0.0510 | 0.0257 |
| −0.20 | 0.1490 | 0.0432 | 0.0232 |
| −0.18 | 0.1303 | 0.0358 | 0.0201 |
| −0.16 | 0.1079 | 0.0292 | 0.0167 |
| −0.14 | 0.0840 | 0.0231 | 0.0132 |
| −0.12 | 0.0614 | 0.0176 | 0.0100 |
| −0.10 | 0.0421 | 0.0128 | 0.0071 |
| −0.08 | 0.0270 | 0.0086 | 0.0047 |
| −0.06 | 0.0156 | 0.0050 | 0.0028 |
| −0.04 | 0.0072 | 0.0023 | 0.0012 |
| −0.02 | 0.0017 | 0.0004 | 0.0002 |
| 0.00 | −0.0002 | −0.0002 | −0.0002 |
| 0.02 | 0.0017 | 0.0004 | 0.0002 |
| 0.04 | 0.0072 | 0.0023 | 0.0012 |
| 0.06 | 0.0156 | 0.0050 | 0.0028 |
| 0.08 | 0.0270 | 0.0086 | 0.0047 |
| 0.10 | 0.0421 | 0.0128 | 0.0071 |
| 0.12 | 0.0614 | 0.0176 | 0.0100 |
| 0.14 | 0.0840 | 0.0231 | 0.0132 |
| 0.16 | 0.1079 | 0.0292 | 0.0167 |
| 0.18 | 0.1303 | 0.0358 | 0.0201 |
| 0.20 | 0.1490 | 0.0432 | 0.0232 |
| 0.22 | 0.1622 | 0.0510 | 0.0257 |
| 0.24 | 0.1693 | 0.0590 | 0.0274 |

Its rises and masses are found in the same way. A rise that is smaller than the fit's miss gives only a rough mass.

| Along | Rise (meV) | Mass (mₑ) |
| --- | --- | --- |
| [−1 0 0] | 7.40 | 0.82 |
| [0 1 −1] | 2.50 | 2.4 |
| [−1 2 1] | 1.40 | 4.4 |

### Effective masses

The mass that counts for conduction averages over every valley and band that the carriers occupy. With one time τ between collisions, σ = ne²τ/m, so the calculated σ/τ and n give the tensor 1/m without any knowledge of τ.

For holes at 300 K, BoltzTraP2 returned these densities and conductivities, with σ/τ in 10¹⁶ S/(m s):

| Fermi level into the band (eV) | Holes per cm³ | xx | xy | xz | yy | yz | zz |
| --- | --- | --- | --- | --- | --- | --- | --- |
| −0.250 | 1.43×10¹⁶ | 0.0060 | −0.0041 | 0.0027 | 0.0134 | 0.0009 | 0.0068 |
| −0.230 | 3.10×10¹⁶ | 0.0131 | −0.0089 | 0.0058 | 0.0290 | 0.0020 | 0.0148 |
| −0.210 | 6.72×10¹⁶ | 0.0283 | −0.0192 | 0.0125 | 0.0629 | 0.0042 | 0.0322 |
| −0.190 | 1.46×10¹⁷ | 0.0613 | −0.0417 | 0.0271 | 0.1364 | 0.0092 | 0.0697 |
| −0.170 | 3.16×10¹⁷ | 0.1329 | −0.0903 | 0.0587 | 0.2955 | 0.0199 | 0.1510 |
| −0.150 | 6.84×10¹⁷ | 0.2878 | −0.1955 | 0.1272 | 0.6399 | 0.0431 | 0.3270 |
| −0.130 | 1.48×10¹⁸ | 0.6228 | −0.4230 | 0.2751 | 1.3846 | 0.0934 | 0.7074 |
| −0.110 | 3.20×10¹⁸ | 1.3448 | −0.9134 | 0.5936 | 2.9894 | 0.2018 | 1.5272 |
| −0.090 | 6.90×10¹⁸ | 2.8914 | −1.9633 | 1.2745 | 6.4254 | 0.4347 | 3.2814 |
| −0.070 | 1.48×10¹⁹ | 6.1591 | −4.1799 | 2.7069 | 13.6794 | 0.9300 | 6.9811 |
| −0.050 | 3.13×10¹⁹ | 12.8741 | −8.7272 | 5.6234 | 28.5594 | 1.9604 | 14.5527 |
| −0.030 | 6.47×10¹⁹ | 25.9412 | −17.5476 | 11.1919 | 57.4146 | 4.0129 | 29.1586 |

Between those rows, the 1.0×10¹⁷ holes per cm³ of a net doping of 10¹⁷ have this σ/τ, in the same unit:

```
    0.042109    -0.028606     0.018609
   -0.028606     0.093625     0.006308
    0.018609     0.006308     0.047842
```

Dividing by ne²/mₑ = 0.2818, also in that unit, gives 1/m in 1/mₑ:

```
    0.14943    -0.10151     0.06604
   -0.10151     0.33225     0.02239
    0.06604     0.02239     0.16978
```

Its principal masses are 2.6 along [−1 2 0], 4.7 along (0.48, 0.25, 0.84) and 17 along [2 1 −1]. The conductivity mass of grains side by side is their harmonic mean, 4.61 mₑ. The Fermi level lies 0.200 eV from the edge, inside the gap, where one parabolic band of free electrons would hold 1.11×10¹⁶ per cm³. The density-of-states mass is therefore (1.00×10¹⁷/1.11×10¹⁶)^(2/3) = 4.34 mₑ.

With four different tenths of the k-points left out of the fit, though never the two at the edges, the conductivity mass is 4.622, 4.612, 4.619 and 4.668. Its largest change, 0.063 mₑ, is taken as the error from the sampling.

For electrons at 300 K, BoltzTraP2 returned these densities and conductivities, with σ/τ in 10¹⁶ S/(m s):

| Fermi level into the band (eV) | Electrons per cm³ | xx | xy | xz | yy | yz | zz |
| --- | --- | --- | --- | --- | --- | --- | --- |
| −0.240 | 1.37×10¹⁶ | 0.0272 | 0.0005 | −0.0022 | 0.0040 | −0.0016 | 0.0065 |
| −0.220 | 2.97×10¹⁶ | 0.0590 | 0.0010 | −0.0048 | 0.0086 | −0.0035 | 0.0141 |
| −0.200 | 6.43×10¹⁶ | 0.1278 | 0.0022 | −0.0105 | 0.0187 | −0.0075 | 0.0306 |
| −0.180 | 1.39×10¹⁷ | 0.2770 | 0.0047 | −0.0227 | 0.0406 | −0.0162 | 0.0663 |
| −0.160 | 3.02×10¹⁷ | 0.6002 | 0.0101 | −0.0491 | 0.0880 | −0.0352 | 0.1437 |
| −0.140 | 6.54×10¹⁷ | 1.2998 | 0.0220 | −0.1064 | 0.1906 | −0.0762 | 0.3112 |
| −0.120 | 1.41×10¹⁸ | 2.8118 | 0.0477 | −0.2300 | 0.4125 | −0.1648 | 0.6727 |
| −0.100 | 3.06×10¹⁸ | 6.0684 | 0.1032 | −0.4961 | 0.8908 | −0.3556 | 1.4500 |
| −0.080 | 6.58×10¹⁸ | 13.0311 | 0.2233 | −1.0637 | 1.9152 | −0.7634 | 3.1051 |
| −0.060 | 1.40×10¹⁹ | 27.6911 | 0.4820 | −2.2531 | 4.0808 | −1.6205 | 6.5600 |
| −0.040 | 2.95×10¹⁹ | 57.6133 | 1.0348 | −4.6553 | 8.5384 | −3.3617 | 13.4832 |
| −0.020 | 6.02×10¹⁹ | 115.1940 | 2.1929 | −9.1758 | 17.2729 | −6.6647 | 26.3062 |

Between those rows, the 1.0×10¹⁷ electrons per cm³ of a net doping of 10¹⁷ have this σ/τ, in the same unit:

```
    0.198883     0.003361    -0.016280
    0.003361     0.029164    -0.011660
   -0.016280    -0.011660     0.047631
```

Dividing by ne²/mₑ = 0.2818, also in that unit, gives 1/m in 1/mₑ:

```
    0.70578     0.01193    -0.05777
    0.01193     0.10349    -0.04138
   -0.05777    -0.04138     0.16903
```

Its principal masses are 1.4 along [1 0 0], 5.5 along [0 −1 1] and 12 along [−1 2 1]. The conductivity mass of grains side by side is their harmonic mean, 3.07 mₑ. The Fermi level lies 0.189 eV from the edge, inside the gap, where one parabolic band of free electrons would hold 1.70×10¹⁶ per cm³. The density-of-states mass is therefore (1.00×10¹⁷/1.70×10¹⁶)^(2/3) = 3.25 mₑ.

With four different tenths of the k-points left out of the fit, though never the two at the edges, the conductivity mass is 3.117, 3.066, 3.019 and 3.108. Its largest change, 0.051 mₑ, is taken as the error from the sampling. BoltzTraP2's four fits and sums, for both carriers, took 25 s on 4 CPUs (AMD EPYC).

Hotter carriers reach further from the edge, where a band is no longer a parabola and other valleys begin:

| Carriers | T (K) | Lightest | Middle | Heaviest | Conductivity mass | Density-of-states mass |
| --- | --- | --- | --- | --- | --- | --- |
| holes | 300 | 2.65 | 4.68 | 16.6 | 4.61 | 4.34 |
| holes | 600 | 5.92 | 10.8 | 29.5 | 10.2 | 4.66 |
| holes | 900 | 9.96 | 18.2 | over 30 | 16.6 | 4.66 |
| electrons | 300 | 1.40 | 5.47 | 12.0 | 3.07 | 3.25 |
| electrons | 600 | 2.31 | 9.94 | 13.6 | 4.94 | 3.27 |
| electrons | 900 | 3.37 | 13.1 | 13.7 | 6.73 | 3.13 |

### The undoped crystal

A band holds carriers as N = 2(m kT/2πħ²)^(3/2) levels at its edge would, with m the density-of-states mass above. Heat then excites nᵢ = √(N_c N_v) exp(−E_g/2kT) of each kind. The gap is 2.986 + 1.319 = 4.305 eV, with the correction from the dielectric-dependent hybrid of r²SCAN, and is kept at its value for atoms at rest. Hybrids differ in how much exact exchange they mix in, and so in the gap. In the calculation of this polymorph's optics, HSE06 widens it by 3.626 − 2.946 = 0.680 eV. That would multiply nᵢ at 300 K by exp((1.319 − 0.680) eV/2kT), which is about 2.3×10⁵, and shows how uncertain nᵢ is.

| T (K) | N_c (per cm³) | N_v (per cm³) | E_g/2kT | nᵢ (per cm³) | Fermi level above the valence top (eV) |
| --- | --- | --- | --- | --- | --- |
| 300 | 1.47×10²⁰ | 2.27×10²⁰ | 83.27 | 1.26×10⁻¹⁶ | 2.158 |
| 600 | 4.19×10²⁰ | 7.15×10²⁰ | 41.63 | 454 | 2.166 |
| 900 | 7.20×10²⁰ | 1.31×10²¹ | 27.76 | 8.59×10⁸ | 2.176 |

### Limits

A mass's error bar is its largest change when a tenth of the k-points is left out of the fit. That covers the sampling alone, and not the functional or the model. Spin–orbit coupling is left out of S4, though heavy elements make up much of a band edge in the run that relaxed the cell, so that side's mass is uncertain. No Boltzmann mobility is given for holes. The holes' conductivity mass is over 3 electron masses, so they would go only about an atomic spacing between collisions, and band transport doesn't describe them. No Boltzmann mobility is given for electrons. The electrons' conductivity mass is over 3 electron masses, so they would go only about an atomic spacing between collisions, and band transport doesn't describe them. Whether the crystal can be doped is a question for its defects.

## Thermoelectric transport in ZnSb12O19 (S4)

The bands are VASP's, in r²SCAN, with a Hubbard U where the polymorph has one.

The values are those of state S4, which stands for the polymorph. The bands, and any rates of scattering, are those of the calculation of the carriers.

### From the bands alone

The Seebeck coefficient S is the mean entropy that a carrier takes with it, over its charge. It depends on how the time between collisions changes with energy, and not on its size, so with few carriers, all of one kind, the bands nearly settle it. Rigid bands are filled to each doping. Two simple models show how much it hangs on the scattering: one time for all carriers, and a rate in proportion to the density of states, as sound waves give. σ/τ is the conductivity for each second of that one time. A mean S is tr(σS)/tr σ, in which each direction counts by its conductivity, so off-diagonal terms can put it outside the three entries shown. The second model's rate can turn the sign of S, which is that model's doing and no prediction. Where heat excites about as many carriers as the doping gives, electrons and holes cancel in S, which then hangs on the gap and on the ratio of their times.

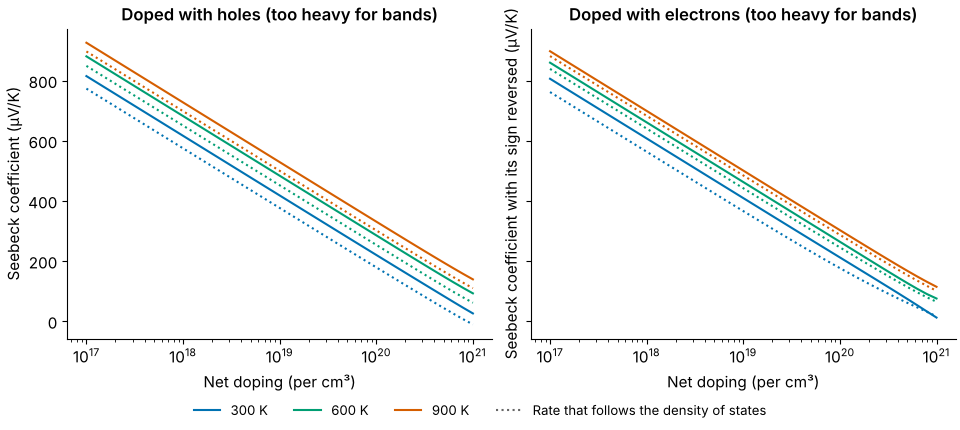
The Seebeck coefficient of ZnSb12O19 (S4) from its bands alone, for grains side by side. Solid lines give every carrier the same time between collisions, and dotted ones a rate of scattering in proportion to the density of states. Where the carriers are too heavy for bands, the values are only formal.

With holes, which are too heavy for band transport, so that these are formal values, BoltzTraP2's sums give the following, with S in μV/K:

| T (K) | Net doping per cm³ | Fermi level into the band (eV) | S xx | S yy | S zz | Mean S | Mean S in the second model | σ/τ (S/(m s)) |
| --- | --- | --- | --- | --- | --- | --- | --- | --- |
| 300 | 10¹⁷ | −0.200 | +830 | +815 | +811 | +815 | +773 | 6.12×10¹⁴ |
| 300 | 3×10¹⁷ | −0.171 | +735 | +720 | +717 | +720 | +678 | 1.84×10¹⁵ |
| 300 | 10¹⁸ | −0.140 | +631 | +617 | +613 | +616 | +575 | 6.11×10¹⁵ |
| 300 | 3×10¹⁸ | −0.112 | +537 | +522 | +518 | +522 | +480 | 1.83×10¹⁶ |
| 300 | 10¹⁹ | −0.080 | +433 | +418 | +415 | +418 | +376 | 6.07×10¹⁶ |
| 300 | 3×10¹⁹ | −0.051 | +339 | +324 | +320 | +323 | +282 | 1.79×10¹⁷ |
| 300 | 10²⁰ | −0.017 | +236 | +221 | +216 | +220 | +179 | 5.61×10¹⁷ |
| 300 | 3×10²⁰ | +0.018 | +143 | +128 | +122 | +127 | +86 | 1.42×10¹⁸ |
| 300 | 10²¹ | +0.069 | +48 | +29 | +28 | +26 | −11 | 2.60×10¹⁸ |
| 600 | 10¹⁷ | −0.459 | +907 | +885 | +878 | +880 | +849 | 2.77×10¹⁴ |
| 600 | 3×10¹⁷ | −0.402 | +812 | +790 | +784 | +786 | +754 | 8.31×10¹⁴ |
| 600 | 10¹⁸ | −0.340 | +708 | +686 | +680 | +682 | +650 | 2.77×10¹⁵ |
| 600 | 3×10¹⁸ | −0.283 | +614 | +592 | +585 | +587 | +556 | 8.30×10¹⁵ |
| 600 | 10¹⁹ | −0.221 | +510 | +488 | +482 | +484 | +452 | 2.76×10¹⁶ |
| 600 | 3×10¹⁹ | −0.163 | +415 | +393 | +387 | +389 | +357 | 8.18×10¹⁶ |
| 600 | 10²⁰ | −0.099 | +313 | +290 | +283 | +285 | +254 | 2.63×10¹⁷ |
| 600 | 3×10²⁰ | −0.038 | +220 | +196 | +189 | +191 | +160 | 7.10×10¹⁷ |
| 600 | 10²¹ | +0.040 | +127 | +97 | +89 | +92 | +61 | 1.68×10¹⁸ |
| 900 | 10¹⁷ | −0.735 | +961 | +928 | +920 | +926 | +897 | 1.70×10¹⁴ |
| 900 | 3×10¹⁷ | −0.650 | +867 | +833 | +825 | +831 | +802 | 5.10×10¹⁴ |
| 900 | 10¹⁸ | −0.557 | +763 | +729 | +721 | +727 | +698 | 1.70×10¹⁵ |
| 900 | 3×10¹⁸ | −0.472 | +668 | +635 | +627 | +633 | +604 | 5.09×10¹⁵ |
| 900 | 10¹⁹ | −0.378 | +565 | +531 | +523 | +529 | +500 | 1.69×10¹⁶ |
| 900 | 3×10¹⁹ | −0.292 | +470 | +436 | +428 | +434 | +405 | 5.05×10¹⁶ |
| 900 | 10²⁰ | −0.198 | +367 | +333 | +325 | +331 | +302 | 1.64×10¹⁷ |
| 900 | 3×10²⁰ | −0.108 | +275 | +239 | +230 | +237 | +208 | 4.61×10¹⁷ |
| 900 | 10²¹ | −0.001 | +179 | +138 | +129 | +139 | +110 | 1.24×10¹⁸ |

With four different tenths of the k-points left out of the fit, the mean S at 300 K and 10¹⁹ holes per cm³ is +416.7, +417.1, +418.0 and +417.0.

With electrons, which are too heavy for band transport, so that these are formal values, BoltzTraP2's sums give the following, with S in μV/K:

| T (K) | Net doping per cm³ | Fermi level into the band (eV) | S xx | S yy | S zz | Mean S | Mean S in the second model | σ/τ (S/(m s)) |
| --- | --- | --- | --- | --- | --- | --- | --- | --- |
| 300 | 10¹⁷ | −0.189 | −809 | −847 | −772 | −806 | −762 | 9.19×10¹⁴ |
| 300 | 3×10¹⁷ | −0.160 | −715 | −752 | −678 | −711 | −667 | 2.76×10¹⁵ |
| 300 | 10¹⁸ | −0.129 | −611 | −648 | −574 | −607 | −563 | 9.18×10¹⁵ |
| 300 | 3×10¹⁸ | −0.100 | −516 | −554 | −479 | −513 | −469 | 2.75×10¹⁶ |
| 300 | 10¹⁹ | −0.069 | −413 | −450 | −376 | −409 | −366 | 9.12×10¹⁶ |
| 300 | 3×10¹⁹ | −0.040 | −318 | −357 | −281 | −315 | −273 | 2.70×10¹⁷ |
| 300 | 10²⁰ | −0.005 | −215 | −257 | −176 | −212 | −176 | 8.54×10¹⁷ |
| 300 | 3×10²⁰ | +0.034 | −119 | −169 | −80 | −118 | −95 | 2.21×10¹⁸ |
| 300 | 10²¹ | +0.102 | +5 | −50 | −46 | −12 | −16 | 4.13×10¹⁸ |
| 600 | 10¹⁷ | −0.431 | −847 | −900 | −879 | −859 | −839 | 5.70×10¹⁴ |
| 600 | 3×10¹⁷ | −0.374 | −752 | −805 | −784 | −765 | −744 | 1.71×10¹⁵ |
| 600 | 10¹⁸ | −0.312 | −649 | −701 | −680 | −661 | −640 | 5.70×10¹⁵ |
| 600 | 3×10¹⁸ | −0.255 | −554 | −607 | −586 | −566 | −546 | 1.71×10¹⁶ |
| 600 | 10¹⁹ | −0.193 | −450 | −503 | −483 | −463 | −442 | 5.68×10¹⁶ |
| 600 | 3×10¹⁹ | −0.135 | −355 | −408 | −389 | −368 | −348 | 1.69×10¹⁷ |
| 600 | 10²⁰ | −0.070 | −250 | −304 | −289 | −264 | −245 | 5.42×10¹⁷ |
| 600 | 3×10²⁰ | −0.004 | −151 | −207 | −209 | −169 | −154 | 1.47×10¹⁸ |
| 600 | 10²¹ | +0.092 | −32 | −100 | −165 | −75 | −64 | 3.41×10¹⁸ |
| 900 | 10¹⁷ | −0.689 | −871 | −933 | −946 | −897 | −881 | 4.19×10¹⁴ |
| 900 | 3×10¹⁷ | −0.604 | −777 | −838 | −852 | −803 | −787 | 1.26×10¹⁵ |
| 900 | 10¹⁸ | −0.510 | −673 | −734 | −748 | −699 | −683 | 4.19×10¹⁵ |
| 900 | 3×10¹⁸ | −0.425 | −578 | −640 | −653 | −604 | −588 | 1.26×10¹⁶ |
| 900 | 10¹⁹ | −0.331 | −474 | −536 | −550 | −501 | −484 | 4.17×10¹⁶ |
| 900 | 3×10¹⁹ | −0.245 | −379 | −441 | −456 | −406 | −390 | 1.24×10¹⁷ |
| 900 | 10²⁰ | −0.149 | −275 | −337 | −354 | −303 | −287 | 4.04×10¹⁷ |
| 900 | 3×10²⁰ | −0.055 | −177 | −243 | −266 | −209 | −195 | 1.13×10¹⁸ |
| 900 | 10²¹ | +0.070 | −67 | −143 | −178 | −114 | −101 | 2.99×10¹⁸ |

With four different tenths of the k-points left out of the fit, the mean S at 300 K and 10¹⁹ electrons per cm³ is −407.3, −408.5, −406.8 and −408.2.

### Limits

The error bar on a Seebeck coefficient from the bands alone is its largest change when a tenth of the k-points is left out of the fit. That covers the sampling alone, and not the functional or the model. Spin–orbit coupling is left out of S4, though heavy elements make up much of a band edge in the run that relaxed the cell, so that side's mass is uncertain. No power factor is given for holes. The holes' conductivity mass is over 3 electron masses, so they would go only about an atomic spacing between collisions, and band transport doesn't describe them. No power factor is given for electrons. The electrons' conductivity mass is over 3 electron masses, so they would go only about an atomic spacing between collisions, and band transport doesn't describe them. The holes are so heavy that they may hop, and the Seebeck coefficient of a band then doesn't apply. The electrons are so heavy that they may hop, and the Seebeck coefficient of a band then doesn't apply. The bands are taken as rigid, and as they are at 0 K. Whether the crystal can be doped so far, or survives these temperatures, isn't decided here.
